# Simulated properties of Na2Li3In2Cu3Ag2Sn4S2O12, polymorph S7

The nominal charges in Na2Li3In2Cu3Ag2Sn4S2O12 are Na +1, Li +1, In +1, Cu +1, Ag +1, Sn +4, S -2 and O -2. A structure search gave the polymorphs and their orderings their names. “The learned potential” is the interatomic potential of that search. Our DFT code, like VASP, is a plane-wave DFT code. These logs supplement a report on the compound, whose other calculations supply the inputs that aren't derived here.

S7, an ordered state, as relaxed in r²SCAN+rVV10 with no U, in fractional coordinates:
P1; a 8.987, b 9.371, c 10.722, α 90.1, β 92.0, γ 110.5
Na 0.558 0.847 0.665
Na 0.886 0.120 0.407
Na 0.553 0.856 0.178
Na 0.883 0.123 0.900
Li 0.073 0.536 0.422
Li 0.399 0.673 0.919
Li 0.057 0.049 0.153
Li 0.072 0.533 0.921
Li 0.400 0.669 0.423
Li 0.052 0.042 0.656
In 0.808 0.457 0.228
In 0.450 0.157 0.670
In 0.812 0.465 0.724
In 0.446 0.154 0.169
Cu 0.602 0.551 0.832
Cu 0.844 0.676 0.995
Cu 0.583 0.521 0.593
Cu 0.606 0.548 0.352
Cu 0.836 0.752 0.753
Cu 0.835 0.667 0.527
Ag 0.826 0.759 0.236
Ag 0.719 0.366 0.959
Ag 0.583 0.551 0.097
Ag 0.723 0.359 0.463
Sn 0.199 0.750 0.165
Sn 0.215 0.925 0.413
Sn 0.238 0.266 0.914
Sn 0.210 0.421 0.167
Sn 0.196 0.749 0.664
Sn 0.212 0.923 0.911
Sn 0.242 0.268 0.415
Sn 0.214 0.423 0.667
S 0.724 0.180 0.137
S 0.696 0.807 0.906
S 0.728 0.181 0.642
S 0.695 0.802 0.430
O 0.075 0.721 0.997
O 0.066 0.536 0.236
O 0.086 0.884 0.244
O 0.349 0.946 0.579
O 0.337 0.634 0.597
O 0.334 0.812 0.822
O 0.098 0.225 0.256
O 0.110 0.062 0.487
O 0.092 0.360 0.999
O 0.383 0.332 0.585
O 0.369 0.137 0.849
O 0.364 0.469 0.830
O 0.070 0.724 0.497
O 0.069 0.535 0.737
O 0.068 0.868 0.746
O 0.350 0.944 0.077
O 0.339 0.632 0.098
O 0.337 0.810 0.324
O 0.102 0.224 0.753
O 0.102 0.058 0.983
O 0.096 0.362 0.500
O 0.368 0.319 0.085
O 0.374 0.140 0.351
O 0.365 0.469 0.329
Na has 6 S/O at 2.36–3.34 Å; Li has 3 or 4 S/O at 1.88–2.53 Å; In has 2 or 4 S/O at 2.06–2.64 Å; Cu has 1 or 2 S/O at 1.97–2.37 Å; Ag has 1 to 3 S/O at 2.22–3.07 Å (uncounted ones from 3.14); Sn has 6 O at 2.02–2.19 Å; Cu–Cu contacts of 2.34–2.46 Å; In–Cu contacts of 2.60 Å; Cu–Ag contacts of 2.51–2.62 Å; Ag–Ag contacts of 2.75 Å; In–Ag contacts of 2.72 Å.
By those neighbours, the Na polyhedra share corners and edges with one another and form chains; no two Li share an anion; the In polyhedra share corners with one another and form isolated groups; the Cu polyhedra share corners with one another and form isolated groups; no two Ag share an anion; the Sn polyhedra share edges with one another and form sheets. All the bonds between cations and anions together form a three-dimensional network.

A calculation below may use another cell or other axes, or relax the structure again.

## Charges and bonding of Na2Li3In2Cu3Ag2Sn4S2O12 in polymorph S7

It is one ordered structure, in space group P1.

Bader's analysis divides space at the surfaces across which the electron density has no gradient, so that each nucleus has a basin. The basins were found in the density of all electrons, rebuilt from the projector-augmented waves, with the weights of Yu and Trinkle in critic2. The smooth valence density was then added up in them, since a grid can't resolve the cusps at the nuclei.

The cell has 60 atoms, and these vectors in Å, which fix the axes x, y and z and all fractional coordinates: a₁ = (8.9873, -0.0134, -0.0172); a₂ = (-3.2761, 8.7802, -0.0003); a₃ = (-0.3456, -0.1419, 10.7151). The density is that of r²SCAN+rVV10 in VASP at 600 eV, on a 2×2×2 mesh of k-points, and is tabulated on a grid of 150×160×180 points.

```
       N       E                     dE             d eps       ncg     rms          rms(c)
DAV:   1    -0.714340596356E+03   -0.71434E+03   -0.12401E+01  8848   0.335E+01    0.993E+00
DAV:   2    -0.714030058519E+03    0.31054E+00   -0.62357E+00  8720   0.334E+01    0.672E+00
DAV:   3    -0.713796186175E+03    0.23387E+00   -0.15996E+00  8984   0.132E+01    0.289E+00
DAV:   4    -0.713801986546E+03   -0.58004E-02   -0.55779E-01  9296   0.656E+00    0.231E+00
DAV:   5    -0.713819079254E+03   -0.17093E-01   -0.27421E-01  8640   0.397E+00    0.157E+00
DAV:   6    -0.713823101964E+03   -0.40227E-02   -0.96344E-02  9152   0.231E+00    0.116E+00
DAV:   7    -0.713825874071E+03   -0.27721E-02   -0.45093E-02  9056   0.144E+00    0.533E-01
DAV:   8    -0.713826322597E+03   -0.44853E-03   -0.21658E-02  7968   0.106E+00    0.206E-01
DAV:   9    -0.713827704812E+03   -0.13822E-02   -0.16878E-02  8024   0.519E-01    0.278E-01
DAV:  10    -0.713827987783E+03   -0.28297E-03   -0.32682E-03  7568   0.256E-01    0.180E-01
DAV:  11    -0.713828019272E+03   -0.31489E-04   -0.10954E-03  6504   0.178E-01    0.117E-01
DAV:  12    -0.713828004024E+03    0.15248E-04   -0.37305E-04  5400   0.187E-01    0.845E-02
DAV:  13    -0.713827988478E+03    0.15546E-04   -0.13505E-04  4840   0.891E-02
   1 F= -.71382799E+03 E0= -.71382799E+03  d E =-.201900E-64
```

This is critic2's table, with the atoms in order of atomic number. Volumes are in bohr³, each of 0.14818 Å³. The last column has the valence electrons in each basin, and the columns cp, ncp and mult, which label the sites, aren't used. Nor are Pop and Lap, the sums of the whole density and its Laplacian, which the cusps spoil.

```
* Integrated atomic properties
# Integrable properties 1 to 4
# Id   cp   ncp   Name  Z   mult     Volume            Pop             Lap          electrons
  1    1    1      Li   3   --   2.25163238E+01  2.10859970E+00  7.58882781E-02  2.10746705E+00
  2    2    2      Li   3   --   2.18626137E+01  2.10974412E+00  1.36617962E-01  2.11016367E+00
  3    3    3      Li   3   --   2.37376726E+01  2.10691717E+00  2.01472474E-02  2.10728831E+00
  4    4    4      Li   3   --   2.22308642E+01  2.10894704E+00  1.04348884E-01  2.10919899E+00
  5    5    5      Li   3   --   2.15593149E+01  2.11331863E+00  5.10469461E-02  2.11182956E+00
  6    6    6      Li   3   --   2.43425896E+01  2.10560549E+00 -2.02727313E-02  2.10486582E+00
  7    7    7      O    8   --   8.94305513E+01  9.30507968E+00  3.52123657E-02  7.32355870E+00
  8    8    8      O    8   --   9.59930726E+01  9.33842552E+00 -9.77798095E-01  7.34285991E+00
  9    9    9      O    8   --   9.23311805E+01  9.32730551E+00 -4.90638479E-01  7.31565116E+00
  10   10   10     O    8   --   9.58596319E+01  9.30722412E+00  6.30683089E-02  7.31125439E+00
  11   11   11     O    8   --   9.87668652E+01  9.33768947E+00 -1.31102186E-02  7.36545252E+00
  12   12   12     O    8   --   1.06838021E+02  9.40015366E+00 -4.66846952E-01  7.34991587E+00
  13   13   13     O    8   --   1.06708715E+02  9.40355859E+00  3.25900264E-01  7.35904836E+00
  14   14   14     O    8   --   1.04746285E+02  9.34756567E+00 -6.11325865E-01  7.35988574E+00
  15   15   15     O    8   --   1.04649764E+02  9.36912369E+00  1.55832996E+00  7.36300983E+00
  16   16   16     O    8   --   8.27842365E+01  9.27132146E+00 -1.63723125E-01  7.27828058E+00
  17   17   17     O    8   --   1.01111328E+02  9.30105212E+00 -5.52920260E-02  7.29352473E+00
  18   18   18     O    8   --   9.16141392E+01  9.29005309E+00 -1.94006738E-01  7.30968545E+00
  19   19   19     O    8   --   9.23076202E+01  9.30507816E+00 -2.61535161E-01  7.32812455E+00
  20   20   20     O    8   --   9.44443902E+01  9.32829397E+00 -3.96521602E-01  7.34649752E+00
  21   21   21     O    8   --   9.37251295E+01  9.33749309E+00 -4.05880034E-02  7.32341273E+00
  22   22   22     O    8   --   9.58168488E+01  9.31643165E+00  1.48157837E+00  7.31248027E+00
  23   23   23     O    8   --   9.68038685E+01  9.35634446E+00 -1.18827864E+00  7.35151947E+00
  24   24   24     O    8   --   1.07351194E+02  9.33214757E+00 -1.75868129E-01  7.35751210E+00
  25   25   25     O    8   --   1.06360229E+02  9.34531074E+00  1.02420966E-01  7.35704900E+00
  26   26   26     O    8   --   1.04682750E+02  9.37254037E+00 -6.33192979E-01  7.35966568E+00
  27   27   27     O    8   --   1.03862826E+02  9.36439989E+00  5.28879647E-01  7.36116588E+00
  28   28   28     O    8   --   8.39421689E+01  9.30094102E+00  1.67761668E-01  7.28172719E+00
  29   29   29     O    8   --   1.00874795E+02  9.29780308E+00 -2.24688705E-01  7.29163980E+00
  30   30   30     O    8   --   9.19226019E+01  9.34904375E+00 -1.01834371E-01  7.30996940E+00
  31   31   31     Na   11  --   6.05949272E+01  1.00885373E+01  9.09363655E-02  6.13831768E+00
  32   32   32     Na   11  --   6.53784526E+01  1.01954096E+01  5.35022471E-01  6.12950834E+00
  33   33   33     Na   11  --   6.11675452E+01  1.06009830E+01 -1.39638927E+00  6.13977352E+00
  34   34   34     Na   11  --   6.46349519E+01  1.00918579E+01  2.07880958E-01  6.12877502E+00
  35   35   35     S    16  --   2.19988899E+02  1.67543689E+01  6.30625549E-01  6.99227987E+00
  36   36   36     S    16  --   2.02421272E+02  1.70517656E+01  1.23200985E+00  7.02813260E+00
  37   37   37     S    16  --   2.17160867E+02  1.69179507E+01  7.19236314E-01  6.98845235E+00
  38   38   38     S    16  --   2.04646019E+02  1.67872861E+01  4.52451876E-01  7.03580741E+00
  39   39   39     Cu   29  --   8.79942229E+01  2.89664426E+01 -1.03982485E-01  1.06924388E+01
  40   40   40     Cu   29  --   8.79156659E+01  2.79915852E+01  1.61669729E-02  1.06023346E+01
  41   41   41     Cu   29  --   9.16859426E+01  2.78544056E+01 -4.95057371E-02  1.07324216E+01
  42   42   42     Cu   29  --   8.67538261E+01  2.79733370E+01 -1.55482024E-01  1.06677516E+01
  43   43   43     Cu   29  --   1.04528943E+02  2.75775544E+01  2.85251925E-01  1.07045808E+01
  44   44   44     Cu   29  --   9.05378516E+01  2.82713849E+01  1.56390015E-01  1.06912418E+01
  45   45   45     Ag   47  --   1.45880894E+02  4.52196826E+01 -1.12836527E+01  1.88501594E+01
  46   46   46     Ag   47  --   1.61303141E+02  4.55783005E+01 -1.66629791E+00  1.91063273E+01
  47   47   47     Ag   47  --   1.20114538E+02  4.52353260E+01  1.55995276E+00  1.88216648E+01
  48   48   48     Ag   47  --   1.60251850E+02  4.54758675E+01 -1.65796596E-01  1.91055736E+01
  49   49   49     In   49  --   1.23418315E+02  5.73366284E+01  1.22827905E+01  1.21149104E+01
  50   50   50     In   49  --   1.03309622E+02  4.56038030E+01 -9.07546117E-01  1.12880528E+01
  51   51   51     In   49  --   1.18429280E+02  4.64828121E+01  5.42631124E-01  1.21460284E+01
  52   52   52     In   49  --   1.03059186E+02  4.57112348E+01 -9.05327280E-01  1.12894859E+01
  53   53   53     Sn   50  --   6.70202098E+01  4.73831010E+01  4.17293654E-01  1.15046629E+01
  54   54   54     Sn   50  --   6.85886114E+01  4.62257140E+01 -1.30046082E-01  1.14852182E+01
  55   55   55     Sn   50  --   6.69260055E+01  4.57910370E+01  7.66324445E-02  1.14982695E+01
  56   56   56     Sn   50  --   6.86713579E+01  4.59727583E+01 -4.75927528E-01  1.15096547E+01
  57   57   57     Sn   50  --   6.67834893E+01  4.57939241E+01 -3.98279744E-02  1.15054379E+01
  58   58   58     Sn   50  --   6.84146459E+01  4.83411399E+01 -6.52054448E-01  1.14887311E+01
  59   59   59     Sn   50  --   6.71548939E+01  4.59934878E+01  1.71362537E-01  1.15050388E+01
  60   60   60     Sn   50  --   6.84046879E+01  4.70601024E+01 -8.04782872E-02  1.15052658E+01
------------------------------------------------------------------------------------------------
  Sum                            5.70231771E+03  1.26298530E+03 -1.31782085E-11  5.20000002E+02
```

critic2 took 17.0 s, reading the grids included, with 16 threads (AMD EPYC).

The basins hold 520.000 of the cell's 520 valence electrons, and fill 845.00 of its 845.00 Å³. An atom's charge is the valence count that the calculation gives it, less the electrons N in its basin. Its radius is that of a sphere of the basin's volume.

| Site | Atoms | Fractional position | Valence | N | Charge (e) | Volume (Å³) | Radius (Å) |
| --- | --- | --- | --- | --- | --- | --- | --- |
| Na1 | 1 | 0.558 0.847 0.665 | 7 | 6.138 | +0.862 | 8.98 | 1.29 |
| Na2 | 1 | 0.886 0.120 0.407 | 7 | 6.130 | +0.870 | 9.69 | 1.32 |
| Na3 | 1 | 0.553 0.856 0.178 | 7 | 6.140 | +0.860 | 9.06 | 1.29 |
| Na4 | 1 | 0.883 0.123 0.900 | 7 | 6.129 | +0.871 | 9.58 | 1.32 |
| Li1 | 1 | 0.073 0.536 0.422 | 3 | 2.107 | +0.893 | 3.34 | 0.93 |
| Li2 | 1 | 0.399 0.673 0.919 | 3 | 2.110 | +0.890 | 3.24 | 0.92 |
| Li3 | 1 | 0.057 0.049 0.153 | 3 | 2.107 | +0.893 | 3.52 | 0.94 |
| Li4 | 1 | 0.072 0.533 0.921 | 3 | 2.109 | +0.891 | 3.29 | 0.92 |
| Li5 | 1 | 0.400 0.669 0.423 | 3 | 2.112 | +0.888 | 3.19 | 0.91 |
| Li6 | 1 | 0.052 0.042 0.656 | 3 | 2.105 | +0.895 | 3.61 | 0.95 |
| In1 | 1 | 0.808 0.457 0.228 | 13 | 12.115 | +0.885 | 18.29 | 1.63 |
| In2 | 1 | 0.450 0.157 0.670 | 13 | 11.288 | +1.712 | 15.31 | 1.54 |
| In3 | 1 | 0.812 0.465 0.724 | 13 | 12.146 | +0.854 | 17.55 | 1.61 |
| In4 | 1 | 0.446 0.154 0.169 | 13 | 11.290 | +1.710 | 15.27 | 1.54 |
| Cu1 | 1 | 0.602 0.551 0.832 | 11 | 10.692 | +0.308 | 13.04 | 1.46 |
| Cu2 | 1 | 0.844 0.676 0.995 | 11 | 10.602 | +0.398 | 13.03 | 1.46 |
| Cu3 | 1 | 0.583 0.521 0.593 | 11 | 10.732 | +0.268 | 13.59 | 1.48 |
| Cu4 | 1 | 0.606 0.548 0.352 | 11 | 10.668 | +0.332 | 12.86 | 1.45 |
| Cu5 | 1 | 0.836 0.752 0.753 | 11 | 10.705 | +0.295 | 15.49 | 1.55 |
| Cu6 | 1 | 0.835 0.667 0.527 | 11 | 10.691 | +0.309 | 13.42 | 1.47 |
| Ag1 | 1 | 0.826 0.759 0.236 | 19 | 18.850 | +0.150 | 21.62 | 1.73 |
| Ag2 | 1 | 0.719 0.366 0.959 | 19 | 19.106 | -0.106 | 23.90 | 1.79 |
| Ag3 | 1 | 0.583 0.551 0.097 | 19 | 18.822 | +0.178 | 17.80 | 1.62 |
| Ag4 | 1 | 0.723 0.359 0.463 | 19 | 19.106 | -0.106 | 23.75 | 1.78 |
| Sn1 | 1 | 0.199 0.750 0.165 | 14 | 11.505 | +2.495 | 9.93 | 1.33 |
| Sn2 | 1 | 0.215 0.925 0.413 | 14 | 11.485 | +2.515 | 10.16 | 1.34 |
| Sn3 | 1 | 0.238 0.266 0.914 | 14 | 11.498 | +2.502 | 9.92 | 1.33 |
| Sn4 | 1 | 0.210 0.421 0.167 | 14 | 11.510 | +2.490 | 10.18 | 1.34 |
| Sn5 | 1 | 0.196 0.749 0.664 | 14 | 11.505 | +2.495 | 9.90 | 1.33 |
| Sn6 | 1 | 0.212 0.923 0.911 | 14 | 11.489 | +2.511 | 10.14 | 1.34 |
| Sn7 | 1 | 0.242 0.268 0.415 | 14 | 11.505 | +2.495 | 9.95 | 1.33 |
| Sn8 | 1 | 0.214 0.423 0.667 | 14 | 11.505 | +2.495 | 10.14 | 1.34 |
| S1 | 1 | 0.724 0.180 0.137 | 6 | 6.992 | -0.992 | 32.60 | 1.98 |
| S2 | 1 | 0.696 0.807 0.906 | 6 | 7.028 | -1.028 | 30.00 | 1.93 |
| S3 | 1 | 0.728 0.181 0.642 | 6 | 6.989 | -0.989 | 32.18 | 1.97 |
| S4 | 1 | 0.695 0.802 0.430 | 6 | 7.036 | -1.036 | 30.33 | 1.93 |
| O1 | 1 | 0.075 0.721 0.998 | 6 | 7.324 | -1.324 | 13.25 | 1.47 |
| O2 | 1 | 0.066 0.536 0.236 | 6 | 7.343 | -1.343 | 14.22 | 1.50 |
| O3 | 1 | 0.086 0.884 0.244 | 6 | 7.316 | -1.316 | 13.68 | 1.48 |
| O4 | 1 | 0.349 0.946 0.579 | 6 | 7.311 | -1.311 | 14.20 | 1.50 |
| O5 | 1 | 0.337 0.634 0.597 | 6 | 7.365 | -1.365 | 14.64 | 1.52 |
| O6 | 1 | 0.334 0.812 0.822 | 6 | 7.350 | -1.350 | 15.83 | 1.56 |
| O7 | 1 | 0.098 0.225 0.256 | 6 | 7.359 | -1.359 | 15.81 | 1.56 |
| O8 | 1 | 0.110 0.062 0.487 | 6 | 7.360 | -1.360 | 15.52 | 1.55 |
| O9 | 1 | 0.092 0.360 0.999 | 6 | 7.363 | -1.363 | 15.51 | 1.55 |
| O10 | 1 | 0.383 0.332 0.585 | 6 | 7.278 | -1.278 | 12.27 | 1.43 |
| O11 | 1 | 0.369 0.137 0.849 | 6 | 7.293 | -1.293 | 14.98 | 1.53 |
| O12 | 1 | 0.364 0.469 0.830 | 6 | 7.310 | -1.310 | 13.58 | 1.48 |
| O13 | 1 | 0.070 0.724 0.497 | 6 | 7.328 | -1.328 | 13.68 | 1.48 |
| O14 | 1 | 0.069 0.535 0.737 | 6 | 7.346 | -1.346 | 14.00 | 1.49 |
| O15 | 1 | 0.068 0.868 0.746 | 6 | 7.323 | -1.323 | 13.89 | 1.49 |
| O16 | 1 | 0.350 0.944 0.077 | 6 | 7.312 | -1.312 | 14.20 | 1.50 |
| O17 | 1 | 0.339 0.632 0.098 | 6 | 7.351 | -1.351 | 14.34 | 1.51 |
| O18 | 1 | 0.337 0.810 0.324 | 6 | 7.357 | -1.357 | 15.91 | 1.56 |
| O19 | 1 | 0.102 0.224 0.753 | 6 | 7.357 | -1.357 | 15.76 | 1.56 |
| O20 | 1 | 0.102 0.058 0.983 | 6 | 7.360 | -1.360 | 15.51 | 1.55 |
| O21 | 1 | 0.096 0.362 0.500 | 6 | 7.361 | -1.361 | 15.39 | 1.54 |
| O22 | 1 | 0.368 0.319 0.085 | 6 | 7.282 | -1.282 | 12.44 | 1.44 |
| O23 | 1 | 0.374 0.140 0.351 | 6 | 7.292 | -1.292 | 14.95 | 1.53 |
| O24 | 1 | 0.365 0.469 0.329 | 6 | 7.310 | -1.310 | 13.62 | 1.48 |

For an error bar the charges were found again in r²SCAN with lighter settings: 500 eV, a 1×1×1 mesh, a grid of 128×144×150 points and no rVV10.

```
* Integrated atomic properties
# Integrable properties 1 to 4
# Id   cp   ncp   Name  Z   mult     Volume            Pop             Lap          electrons
  1    1    1      Li   3   --   2.26753030E+01  2.10727898E+00 -1.01610402E-01  2.10758399E+00
  2    2    2      Li   3   --   2.19506619E+01  2.11187179E+00 -7.78701977E-02  2.10950561E+00
  3    3    3      Li   3   --   2.38482730E+01  2.10702358E+00  1.11428190E-02  2.10631985E+00
  4    4    4      Li   3   --   2.23765184E+01  2.10963797E+00  2.71503703E-02  2.10917924E+00
  5    5    5      Li   3   --   2.16198437E+01  2.11024363E+00 -4.66116649E-02  2.11099695E+00
  6    6    6      Li   3   --   2.44731429E+01  2.10327681E+00 -1.31455678E-02  2.10394330E+00
  7    7    7      O    8   --   8.91569465E+01  9.28328759E+00  6.73439244E-01  7.31899412E+00
  8    8    8      O    8   --   9.58488261E+01  9.29792159E+00  4.51189346E-01  7.33974240E+00
  9    9    9      O    8   --   9.23155581E+01  9.31017673E+00 -4.99747143E-02  7.31869605E+00
  10   10   10     O    8   --   9.59593221E+01  9.31858715E+00 -3.45185700E-01  7.31618119E+00
  11   11   11     O    8   --   9.89266300E+01  9.36025589E+00  4.56373354E-01  7.37198351E+00
  12   12   12     O    8   --   1.06667239E+02  9.36682236E+00 -8.37884875E-01  7.35128823E+00
  13   13   13     O    8   --   1.06729474E+02  9.31415847E+00  4.99859118E-01  7.36463372E+00
  14   14   14     O    8   --   1.04842081E+02  9.58446235E+00  7.19299953E-01  7.36276361E+00
  15   15   15     O    8   --   1.04514309E+02  9.45324417E+00  4.16349330E+00  7.36235814E+00
  16   16   16     O    8   --   8.28394641E+01  9.30397664E+00 -3.13299607E-01  7.28136198E+00
  17   17   17     O    8   --   1.00945239E+02  9.28049743E+00  1.18847768E-01  7.29626054E+00
  18   18   18     O    8   --   9.15040093E+01  9.25965963E+00  2.70380815E-01  7.30721687E+00
  19   19   19     O    8   --   9.20900370E+01  9.30402608E+00  1.60357785E+00  7.32494857E+00
  20   20   20     O    8   --   9.43289273E+01  9.32634615E+00  5.21267435E-01  7.34389684E+00
  21   21   21     O    8   --   9.37338048E+01  9.35726109E+00  1.11026840E-01  7.32489578E+00
  22   22   22     O    8   --   9.58328693E+01  9.30724366E+00 -4.67011763E-01  7.31739886E+00
  23   23   23     O    8   --   9.68837453E+01  9.32535755E+00  7.98005934E-01  7.35664542E+00
  24   24   24     O    8   --   1.07156139E+02  9.32914125E+00  9.25901189E-02  7.35820089E+00
  25   25   25     O    8   --   1.06382965E+02  9.41798770E+00 -1.59010256E-01  7.36262259E+00
  26   26   26     O    8   --   1.04812063E+02  9.34224126E+00 -1.50297131E+00  7.36281364E+00
  27   27   27     O    8   --   1.03773285E+02  9.39975814E+00 -1.71449018E+00  7.36075527E+00
  28   28   28     O    8   --   8.40157105E+01  9.30738633E+00 -8.63875756E-01  7.28576540E+00
  29   29   29     O    8   --   1.00718494E+02  9.30742929E+00  1.32416827E+00  7.29415968E+00
  30   30   30     O    8   --   9.17946477E+01  9.28508469E+00 -3.54637995E-02  7.30741488E+00
  31   31   31     Na   11  --   6.07120042E+01  1.01099616E+01  9.00325260E-01  6.13697506E+00
  32   32   32     Na   11  --   6.56984282E+01  1.01328830E+01 -4.58928300E-01  6.12850780E+00
  33   33   33     Na   11  --   6.14310369E+01  1.00809218E+01  5.27376716E-01  6.13859274E+00
  34   34   34     Na   11  --   6.49450261E+01  1.02923815E+01  4.62855279E-01  6.12817898E+00
  35   35   35     S    16  --   2.19966046E+02  1.66106458E+01 -3.10072352E+00  7.00034282E+00
  36   36   36     S    16  --   2.02998315E+02  1.79041584E+01  1.52269553E+00  7.04353882E+00
  37   37   37     S    16  --   2.17194453E+02  1.70345427E+01 -1.09321995E+00  6.99912507E+00
  38   38   38     S    16  --   2.05102656E+02  1.66692533E+01 -2.33123527E-01  7.05477979E+00
  39   39   39     Cu   29  --   8.76225098E+01  2.86442334E+01 -6.44296060E-01  1.06833826E+01
  40   40   40     Cu   29  --   8.74197037E+01  2.81112299E+01 -1.71667951E-01  1.05939581E+01
  41   41   41     Cu   29  --   9.13866754E+01  2.85176403E+01 -7.26468985E-02  1.07244344E+01
  42   42   42     Cu   29  --   8.64199182E+01  2.80644673E+01 -1.81795060E-02  1.06584454E+01
  43   43   43     Cu   29  --   1.04450173E+02  3.11771445E+01 -2.00894845E+00  1.07086217E+01
  44   44   44     Cu   29  --   9.01223251E+01  3.53089389E+01 -1.89155601E+00  1.06850555E+01
  45   45   45     Ag   47  --   1.46217546E+02  4.50566873E+01 -1.88046828E+00  1.88647602E+01
  46   46   46     Ag   47  --   1.61671884E+02  4.79907504E+01 -4.55996098E+00  1.91127497E+01
  47   47   47     Ag   47  --   1.19895975E+02  4.48965866E+01 -6.03263279E-01  1.88184619E+01
  48   48   48     Ag   47  --   1.60858612E+02  4.52575220E+01  1.21721489E+00  1.91186272E+01
  49   49   49     In   49  --   1.22722493E+02  4.65475207E+01  2.18176650E+00  1.20895918E+01
  50   50   50     In   49  --   1.03174380E+02  4.52175807E+01  2.00981029E+00  1.12806601E+01
  51   51   51     In   49  --   1.17938525E+02  4.76092097E+01  1.72915874E-02  1.21298996E+01
  52   52   52     In   49  --   1.02936556E+02  4.60276722E+01  2.75853278E+00  1.12820780E+01
  53   53   53     Sn   50  --   6.71253590E+01  4.57722426E+01  2.98049188E-02  1.15011026E+01
  54   54   54     Sn   50  --   6.86848131E+01  4.60302176E+01  3.72864158E-02  1.14828588E+01
  55   55   55     Sn   50  --   6.69746147E+01  4.59357906E+01 -1.79949923E-01  1.14939141E+01
  56   56   56     Sn   50  --   6.87700220E+01  4.66592085E+01 -3.90339096E-01  1.15080783E+01
  57   57   57     Sn   50  --   6.68624978E+01  4.58652853E+01 -7.16076925E-01  1.15011236E+01
  58   58   58     Sn   50  --   6.85603180E+01  4.67041763E+01  6.10176389E-01  1.14875170E+01
  59   59   59     Sn   50  --   6.72351645E+01  4.61544536E+01 -4.86582562E-01  1.15016308E+01
  60   60   60     Sn   50  --   6.85041477E+01  4.61908733E+01  9.21387920E-01  1.15044902E+01
------------------------------------------------------------------------------------------------
  Sum                            5.70231771E+03  1.26336583E+03 -1.46005430E-12  5.20000010E+02
```

critic2 took 12.3 s, reading the grids included, with 16 threads (AMD EPYC).

Then they were found with those settings in the hybrid HSE06.

```
       N       E                     dE             d eps       ncg     rms          rms(c)
DAV:   1    -0.360551505816E+03   -0.36055E+03   -0.63690E+00   992   0.223E+01    0.333E+00
DAV:   2    -0.360702670305E+03   -0.15116E+00   -0.30981E+00  1008   0.134E+01    0.437E+00
DAV:   3    -0.360745370665E+03   -0.42700E-01   -0.47639E-01  1072   0.407E+00    0.380E+00
DAV:   4    -0.360745194582E+03    0.17608E-03   -0.11187E-01   896   0.203E+00    0.234E+00
DAV:   5    -0.360744063840E+03    0.11307E-02   -0.28200E-02   864   0.106E+00    0.191E+00
DAV:   6    -0.360743765027E+03    0.29881E-03   -0.14075E-02   768   0.738E-01    0.126E+00
DAV:   7    -0.360743100010E+03    0.66502E-03   -0.17117E-03   384   0.503E-01    0.975E-01
DAV:   8    -0.360742681057E+03    0.41895E-03   -0.11742E-03   384   0.499E-01    0.722E-01
DAV:   9    -0.360742466354E+03    0.21470E-03   -0.99215E-04   384   0.396E-01    0.544E-01
DAV:  10    -0.360742373760E+03    0.92594E-04   -0.89388E-04   384   0.461E-01    0.400E-01
DAV:  11    -0.360742350796E+03    0.22964E-04   -0.81821E-04   384   0.382E-01    0.294E-01
DAV:  12    -0.360742370631E+03   -0.19835E-04   -0.74298E-04   368   0.419E-01    0.216E-01
DAV:  13    -0.360742407652E+03   -0.37021E-04   -0.66989E-04   336   0.358E-01    0.158E-01
DAV:  14    -0.360742452530E+03   -0.44878E-04   -0.57655E-04   336   0.378E-01
   1 F= -.36074245E+03 E0= -.36074245E+03  d E =-.176354E-41
```

```
* Integrated atomic properties
# Integrable properties 1 to 4
# Id   cp   ncp   Name  Z   mult     Volume            Pop             Lap          electrons
  1    1    1      Li   3   --   2.28996067E+01  2.11038609E+00 -7.88515570E-02  2.11059566E+00
  2    2    2      Li   3   --   2.21797624E+01  2.11566889E+00 -1.00645005E-01  2.11315386E+00
  3    3    3      Li   3   --   2.41874951E+01  2.11028659E+00  1.84271706E-02  2.10956831E+00
  4    4    4      Li   3   --   2.26042235E+01  2.11293295E+00 -2.08767410E-02  2.11237138E+00
  5    5    5      Li   3   --   2.18625889E+01  2.11439297E+00 -1.78010417E-02  2.11499677E+00
  6    6    6      Li   3   --   2.48306644E+01  2.10650503E+00 -1.33284437E-02  2.10713999E+00
  7    7    7      O    8   --   8.94610955E+01  9.29020725E+00  7.61601053E-01  7.32526769E+00
  8    8    8      O    8   --   9.60232808E+01  9.30544634E+00  4.37130581E-01  7.34682193E+00
  9    9    9      O    8   --   9.25570812E+01  9.31789287E+00 -4.63518415E-02  7.32589587E+00
  10   10   10     O    8   --   9.60725460E+01  9.32568161E+00 -3.33591486E-01  7.32280186E+00
  11   11   11     O    8   --   9.90771479E+01  9.36541028E+00  2.06122167E-01  7.37653454E+00
  12   12   12     O    8   --   1.06636703E+02  9.37190941E+00 -7.71659423E-01  7.35569691E+00
  13   13   13     O    8   --   1.06758298E+02  9.31906760E+00  3.39474376E-01  7.36919926E+00
  14   14   14     O    8   --   1.04865756E+02  9.58915616E+00  6.48222663E-01  7.36715411E+00
  15   15   15     O    8   --   1.04605996E+02  9.45892444E+00  3.07638972E+00  7.36764900E+00
  16   16   16     O    8   --   8.33949237E+01  9.31494865E+00 -2.37235229E-01  7.29198230E+00
  17   17   17     O    8   --   1.01375258E+02  9.29039183E+00  1.14842697E-01  7.30588181E+00
  18   18   18     O    8   --   9.18944225E+01  9.26750790E+00  1.85332019E-01  7.31446658E+00
  19   19   19     O    8   --   9.23790273E+01  9.31114295E+00  1.15997225E+00  7.33136462E+00
  20   20   20     O    8   --   9.45083882E+01  9.33353857E+00  4.82486540E-01  7.35061520E+00
  21   21   21     O    8   --   9.41508768E+01  9.36490966E+00  1.97205304E-01  7.33203771E+00
  22   22   22     O    8   --   9.59412871E+01  9.31433502E+00 -4.99628024E-01  7.32406350E+00
  23   23   23     O    8   --   9.69443061E+01  9.33114075E+00  7.94487110E-01  7.36179820E+00
  24   24   24     O    8   --   1.07117307E+02  9.33398422E+00  8.74642389E-02  7.36245082E+00
  25   25   25     O    8   --   1.06398996E+02  9.42281322E+00 -2.43516369E-01  7.36707685E+00
  26   26   26     O    8   --   1.04873023E+02  9.34684423E+00 -1.40848263E+00  7.36705607E+00
  27   27   27     O    8   --   1.03875136E+02  9.40546815E+00 -1.83127053E+00  7.36600655E+00
  28   28   28     O    8   --   8.44144951E+01  9.31780793E+00 -7.94953097E-01  7.29578735E+00
  29   29   29     O    8   --   1.01157484E+02  9.31774878E+00  1.31913932E+00  7.30425387E+00
  30   30   30     O    8   --   9.21551434E+01  9.29283392E+00 -4.58351060E-02  7.31461576E+00
  31   31   31     Na   11  --   6.11001969E+01  1.01127898E+01  7.78842089E-01  6.13986609E+00
  32   32   32     Na   11  --   6.61037113E+01  1.01350703E+01 -3.06123675E-01  6.13096324E+00
  33   33   33     Na   11  --   6.17801488E+01  1.00829927E+01  3.98851514E-01  6.14082001E+00
  34   34   34     Na   11  --   6.53376485E+01  1.02947511E+01  7.11759880E-01  6.13076433E+00
  35   35   35     S    16  --   2.20432023E+02  1.66069502E+01 -3.16443687E+00  6.99770307E+00
  36   36   36     S    16  --   2.03913958E+02  1.78971591E+01  1.41283190E+00  7.03708510E+00
  37   37   37     S    16  --   2.17552698E+02  1.70299886E+01 -1.03022266E+00  6.99553126E+00
  38   38   38     S    16  --   2.06114422E+02  1.66645598E+01 -1.24058607E-02  7.05074264E+00
  39   39   39     Cu   29  --   8.69445758E+01  2.86471497E+01 -4.76879897E-01  1.06863836E+01
  40   40   40     Cu   29  --   8.69533361E+01  2.81291143E+01 -2.31121168E-01  1.06123630E+01
  41   41   41     Cu   29  --   9.03134568E+01  2.85027491E+01  9.14535999E-02  1.07103700E+01
  42   42   42     Cu   29  --   8.58457085E+01  2.80739059E+01  4.24602493E-02  1.06684270E+01
  43   43   43     Cu   29  --   1.02895396E+02  3.11693825E+01 -7.78012675E-01  1.07017854E+01
  44   44   44     Cu   29  --   8.95414243E+01  3.53188329E+01 -1.46238102E+00  1.06948420E+01
  45   45   45     Ag   47  --   1.45051661E+02  4.50384190E+01 -1.82050280E+00  1.88473056E+01
  46   46   46     Ag   47  --   1.60915255E+02  4.79777884E+01 -3.60137939E+00  1.91006640E+01
  47   47   47     Ag   47  --   1.19563512E+02  4.48854766E+01 -5.04739342E-01  1.88076764E+01
  48   48   48     Ag   47  --   1.60271790E+02  4.52484411E+01  1.16522079E+00  1.91103553E+01
  49   49   49     In   49  --   1.22954196E+02  4.65379164E+01  2.17709163E+00  1.20802573E+01
  50   50   50     In   49  --   1.02364617E+02  4.51992732E+01  1.80351663E+00  1.12629267E+01
  51   51   51     In   49  --   1.18645000E+02  4.76124834E+01 -1.10204805E+00  1.21332345E+01
  52   52   52     In   49  --   1.02088082E+02  4.60089559E+01  2.82270004E+00  1.12639372E+01
  53   53   53     Sn   50  --   6.68476764E+01  4.57600117E+01  1.29152960E-02  1.14890023E+01
  54   54   54     Sn   50  --   6.83659613E+01  4.60169626E+01  2.70256098E-02  1.14698600E+01
  55   55   55     Sn   50  --   6.67199840E+01  4.59243818E+01 -1.85212205E-01  1.14827930E+01
  56   56   56     Sn   50  --   6.84672219E+01  4.66458627E+01 -3.92355804E-01  1.14948984E+01
  57   57   57     Sn   50  --   6.66028924E+01  4.58538195E+01 -8.03391363E-01  1.14898422E+01
  58   58   58     Sn   50  --   6.82442022E+01  4.66905451E+01  5.72630409E-01  1.14739842E+01
  59   59   59     Sn   50  --   6.69665219E+01  4.61422002E+01 -4.69026639E-01  1.14896259E+01
  60   60   60     Sn   50  --   6.82181093E+01  4.61778159E+01  9.38669100E-01  1.14916956E+01
------------------------------------------------------------------------------------------------
  Sum                            5.70231771E+03  1.26336503E+03 -7.40896233E-12  5.20000010E+02
```

The error bar is the root of the sum of the squares of the two changes in each element's mean. It covers the settings and the choice between these two functionals, and not the choice of how to divide space.

| Element | First run (e) | Lighter settings (e) | HSE06 (e) | ± |
| --- | --- | --- | --- | --- |
| Na | +0.866 | +0.867 | +0.864 | 0.003 |
| Li | +0.892 | +0.892 | +0.889 | 0.003 |
| In | +1.290 | +1.304 | +1.315 | 0.018 |
| Cu | +0.318 | +0.324 | +0.321 | 0.007 |
| Ag | +0.029 | +0.021 | +0.033 | 0.014 |
| Sn | +2.500 | +2.502 | +2.515 | 0.013 |
| S | -1.011 | -1.024 | -1.020 | 0.014 |
| O | -1.331 | -1.333 | -1.339 | 0.007 |

Hirshfeld's rule divides space otherwise. It shares the density at each point among the atoms in proportion to their free, neutral densities, and usually gives smaller charges. Here it was applied to the smooth valence density of the first run.

```
* Integrated atomic properties
# Integrable properties 1 to 4
# Id   cp   ncp   Name  Z   mult     Volume            Pop             Lap          electrons
  1    1    1      Li   3   --   6.73181745E+01  2.89686834E+00  2.15075412E+00  2.87124463E+00
  2    2    2      Li   3   --   6.99585966E+01  2.90501997E+00  2.16469437E+00  2.88162700E+00
  3    3    3      Li   3   --   8.07009508E+01  2.87147006E+00  2.10416950E+00  2.84854165E+00
  4    4    4      Li   3   --   6.64265377E+01  2.89840852E+00  2.15160328E+00  2.87329540E+00
  5    5    5      Li   3   --   6.92731128E+01  2.91087479E+00  2.15231394E+00  2.88420784E+00
  6    6    6      Li   3   --   8.23585022E+01  2.86601470E+00  2.08842120E+00  2.84163730E+00
  7    7    7      O    8   --   5.37625889E+01  8.32543800E+00 -2.40465000E+00  6.34012072E+00
  8    8    8      O    8   --   5.53438841E+01  8.33057188E+00 -2.57966093E+00  6.33046340E+00
  9    9    9      O    8   --   5.54798448E+01  8.37363280E+00 -2.38757874E+00  6.36024186E+00
  10   10   10     O    8   --   5.60094244E+01  8.32852293E+00 -2.52483871E+00  6.32497191E+00
  11   11   11     O    8   --   5.78936192E+01  8.34369503E+00 -2.47132135E+00  6.36937691E+00
  12   12   12     O    8   --   6.07945534E+01  8.42544272E+00 -2.41544939E+00  6.37306243E+00
  13   13   13     O    8   --   6.10769943E+01  8.43292007E+00 -2.39536354E+00  6.38647693E+00
  14   14   14     O    8   --   6.01569582E+01  8.37917016E+00 -2.38182262E+00  6.38965755E+00
  15   15   15     O    8   --   6.07125834E+01  8.39180594E+00 -2.41850694E+00  6.38396744E+00
  16   16   16     O    8   --   5.10562457E+01  8.30105790E+00 -2.47674748E+00  6.30030068E+00
  17   17   17     O    8   --   5.86384525E+01  8.34609939E+00 -2.44092367E+00  6.33067968E+00
  18   18   18     O    8   --   5.48455569E+01  8.31966016E+00 -2.41887699E+00  6.33523374E+00
  19   19   19     O    8   --   5.50445726E+01  8.32569640E+00 -2.42001267E+00  6.34523939E+00
  20   20   20     O    8   --   5.47134824E+01  8.31737712E+00 -2.58465141E+00  6.33105474E+00
  21   21   21     O    8   --   5.53380814E+01  8.36519115E+00 -2.38776428E+00  6.34776653E+00
  22   22   22     O    8   --   5.61435496E+01  8.33952079E+00 -2.51956116E+00  6.32811238E+00
  23   23   23     O    8   --   5.70936880E+01  8.37076028E+00 -2.47424112E+00  6.36401474E+00
  24   24   24     O    8   --   6.07246393E+01  8.35313295E+00 -2.42035499E+00  6.37653816E+00
  25   25   25     O    8   --   6.08716914E+01  8.37398537E+00 -2.39809445E+00  6.38368084E+00
  26   26   26     O    8   --   6.02202115E+01  8.40417747E+00 -2.38192209E+00  6.38950315E+00
  27   27   27     O    8   --   6.04948912E+01  8.38688693E+00 -2.42109394E+00  6.38169584E+00
  28   28   28     O    8   --   5.17468261E+01  8.34074928E+00 -2.48978780E+00  6.31456323E+00
  29   29   29     O    8   --   5.87318557E+01  8.34544604E+00 -2.43806656E+00  6.33152853E+00
  30   30   30     O    8   --   5.50346313E+01  8.37986065E+00 -2.42584134E+00  6.33683310E+00
  31   31   31     Na   11  --   1.17856952E+02  1.07547828E+01  1.33193522E+00  6.79911220E+00
  32   32   32     Na   11  --   1.30604134E+02  1.08429797E+01  1.34040897E+00  6.77480283E+00
  33   33   33     Na   11  --   1.18656929E+02  1.12591508E+01  1.34988138E+00  6.79427014E+00
  34   34   34     Na   11  --   1.29843017E+02  1.07415468E+01  1.33517096E+00  6.77575097E+00
  35   35   35     S    16  --   1.49536213E+02  1.59411593E+01 -7.61835842E-01  6.18039626E+00
  36   36   36     S    16  --   1.39599182E+02  1.62500153E+01 -2.88592152E-01  6.22982160E+00
  37   37   37     S    16  --   1.48269641E+02  1.61048399E+01 -7.64403469E-01  6.17696361E+00
  38   38   38     S    16  --   1.40393628E+02  1.59862230E+01 -4.18159972E-01  6.24079906E+00
  39   39   39     Cu   29  --   9.37603112E+01  2.91526370E+01 -6.91646348E-02  1.08880964E+01
  40   40   40     Cu   29  --   9.66189325E+01  2.82493932E+01  2.58528326E-03  1.08722176E+01
  41   41   41     Cu   29  --   9.62381705E+01  2.79788708E+01  1.07901874E-01  1.08634779E+01
  42   42   42     Cu   29  --   9.36669749E+01  2.81864440E+01 -1.17856697E-02  1.08930164E+01
  43   43   43     Cu   29  --   1.03520959E+02  2.77132428E+01 -2.27868982E-01  1.08474429E+01
  44   44   44     Cu   29  --   9.75595727E+01  2.84468134E+01 -9.04095228E-02  1.08744651E+01
  45   45   45     Ag   47  --   1.35457875E+02  4.51685802E+01 -4.26047634E-01  1.87921329E+01
  46   46   46     Ag   47  --   1.44942302E+02  4.53480460E+01 -7.01585452E-01  1.88677682E+01
  47   47   47     Ag   47  --   1.21501895E+02  4.52295723E+01 -1.27171148E-01  1.88085382E+01
  48   48   48     Ag   47  --   1.43491826E+02  4.52430256E+01 -7.34298346E-01  1.88624830E+01
  49   49   49     In   49  --   1.52993762E+02  5.80087084E+01  1.66446690E+00  1.28043367E+01
  50   50   50     In   49  --   1.60572074E+02  4.67647929E+01  2.46629771E+00  1.24663314E+01
  51   51   51     In   49  --   1.47212016E+02  4.71465165E+01  1.71396137E+00  1.28226242E+01
  52   52   52     In   49  --   1.59919952E+02  4.68756661E+01  2.47902048E+00  1.24724123E+01
  53   53   53     Sn   50  --   1.30683653E+02  4.92696437E+01  4.58500883E+00  1.34115976E+01
  54   54   54     Sn   50  --   1.39736845E+02  4.81092608E+01  4.60079922E+00  1.33872201E+01
  55   55   55     Sn   50  --   1.32656434E+02  4.77025571E+01  4.67338347E+00  1.34285082E+01
  56   56   56     Sn   50  --   1.34122201E+02  4.78371863E+01  4.52261803E+00  1.33942196E+01
  57   57   57     Sn   50  --   1.29945686E+02  4.76792977E+01  4.56050574E+00  1.34107592E+01
  58   58   58     Sn   50  --   1.38625615E+02  5.02200785E+01  4.59035019E+00  1.33858331E+01
  59   59   59     Sn   50  --   1.32300088E+02  4.78969856E+01  4.65459300E+00  1.34266224E+01
  60   60   60     Sn   50  --   1.34066163E+02  4.89278264E+01  4.50760999E+00  1.33923440E+01
------------------------------------------------------------------------------------------------
  Sum                            5.70231771E+03  1.26298530E+03 -1.91533456E-09  5.20000002E+02
```

critic2 took 41.8 s, reading the grids included, with 16 threads (AMD EPYC).

| Element | Valence | Mean N | Hirshfeld charge (e) | Bader charge (e) |
| --- | --- | --- | --- | --- |
| Na | 7 | 6.786 | +0.214 | +0.866 |
| Li | 3 | 2.867 | +0.133 | +0.892 |
| In | 13 | 12.641 | +0.359 | +1.290 |
| Cu | 11 | 10.873 | +0.127 | +0.318 |
| Ag | 19 | 18.833 | +0.167 | +0.029 |
| Sn | 14 | 13.405 | +0.595 | +2.500 |
| S | 6 | 6.207 | -0.207 | -1.011 |
| O | 6 | 6.352 | -0.352 | -1.331 |

The nominal charges are oxidation states that were assumed with the composition, and not calculated, so they need not be this structure's. Against them the mean Bader charges are Na +0.87 for +1 (87%), Li +0.89 for +1 (89%), In +1.29 for +1 (129%), Cu +0.32 for +1 (32%), Ag +0.03 for +1 (3%), Sn +2.50 for +4 (62%), S -1.01 for -2 (51%) and O -1.33 for -2 (67%).

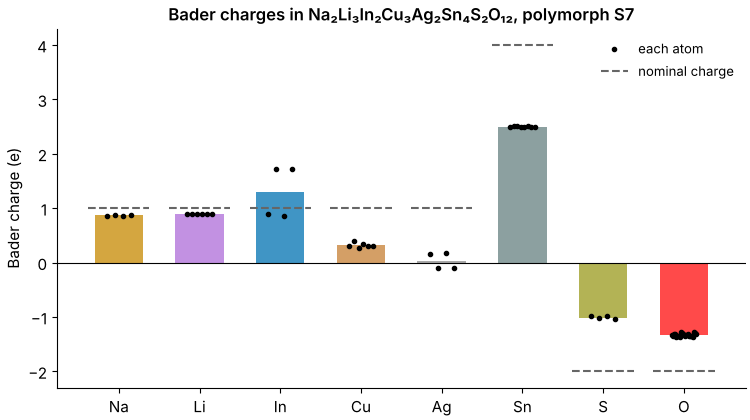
The Bader charge of each atom (dots) and each element's mean (bars), with the assumed nominal charges (dashed).

Neighbours are pairs with no third atom in the sphere that they span, and within 1.2 times either atom's nearest distance, with each distance scaled by the two covalent radii. A contact with under a fifth of the density of the densest one between the same elements is left out, as is one whose line dips twice. Along each pair's straight line the density of all electrons was interpolated, and its least value found. That lies close to the bond critical point of an unbent bond. It is low where closed shells touch, and higher where electrons are shared. Its place divides the distance into two radii.

| Pair | Distance (Å) | In the cell | Least density (e/Å³) | First radius (Å) | Second radius (Å) |
| --- | --- | --- | --- | --- | --- |
| Sn6–O20 | 2.017 | 1 | 0.762 | 1.03 | 0.99 |
| Sn4–O7 | 2.018 | 1 | 0.759 | 1.03 | 0.99 |
| Sn8–O19 | 2.022 | 1 | 0.753 | 1.03 | 0.99 |
| Sn6–O6 | 2.023 | 1 | 0.752 | 1.03 | 0.99 |
| Sn2–O8 | 2.025 | 1 | 0.748 | 1.03 | 0.99 |
| Sn5–O6 | 2.026 | 1 | 0.747 | 1.03 | 0.99 |
| Sn8–O21 | 2.028 | 1 | 0.741 | 1.03 | 0.99 |
| Sn4–O9 | 2.030 | 1 | 0.738 | 1.04 | 0.99 |
| Sn1–O18 | 2.034 | 1 | 0.736 | 1.04 | 1.00 |
| Sn2–O18 | 2.041 | 1 | 0.721 | 1.04 | 1.00 |
| Sn3–O19 | 2.045 | 1 | 0.713 | 1.04 | 1.00 |
| Sn8–O5 | 2.047 | 1 | 0.714 | 1.04 | 1.00 |
| Sn1–O1 | 2.048 | 1 | 0.706 | 1.04 | 1.00 |
| Sn7–O8 | 2.048 | 1 | 0.709 | 1.04 | 1.00 |
| Sn7–O21 | 2.049 | 1 | 0.707 | 1.04 | 1.00 |
| Sn5–O13 | 2.052 | 1 | 0.703 | 1.05 | 1.01 |
| Sn7–O7 | 2.053 | 1 | 0.700 | 1.05 | 1.01 |
| Sn3–O9 | 2.054 | 1 | 0.698 | 1.05 | 1.01 |
| Sn3–O20 | 2.056 | 1 | 0.696 | 1.05 | 1.01 |
| Sn7–O24 | 2.058 | 1 | 0.695 | 1.05 | 1.01 |
| Sn1–O3 | 2.064 | 1 | 0.683 | 1.05 | 1.01 |
| Sn4–O17 | 2.064 | 1 | 0.688 | 1.05 | 1.01 |
| Sn3–O12 | 2.071 | 1 | 0.673 | 1.06 | 1.01 |
| Sn2–O3 | 2.074 | 1 | 0.664 | 1.06 | 1.02 |
| Sn5–O5 | 2.077 | 1 | 0.664 | 1.06 | 1.02 |
| Sn5–O15 | 2.080 | 1 | 0.660 | 1.06 | 1.02 |
| Sn2–O4 | 2.086 | 1 | 0.640 | 1.06 | 1.02 |
| Sn3–O11 | 2.087 | 1 | 0.639 | 1.06 | 1.02 |
| Sn7–O23 | 2.090 | 1 | 0.637 | 1.07 | 1.02 |
| Sn1–O17 | 2.093 | 1 | 0.639 | 1.07 | 1.03 |
| Sn3–O22 | 2.096 | 1 | 0.625 | 1.07 | 1.03 |
| Sn6–O1 | 2.096 | 1 | 0.631 | 1.07 | 1.03 |
| Sn1–O16 | 2.097 | 1 | 0.626 | 1.07 | 1.03 |
| Sn1–O2 | 2.099 | 1 | 0.625 | 1.07 | 1.03 |
| Sn5–O14 | 2.099 | 1 | 0.626 | 1.07 | 1.03 |
| Sn8–O14 | 2.099 | 1 | 0.618 | 1.07 | 1.03 |
| Sn5–O4 | 2.101 | 1 | 0.618 | 1.07 | 1.03 |
| Sn6–O16 | 2.101 | 1 | 0.618 | 1.07 | 1.03 |
| Sn2–O13 | 2.105 | 1 | 0.618 | 1.07 | 1.03 |
| Sn6–O15 | 2.112 | 1 | 0.612 | 1.08 | 1.03 |
| Sn4–O2 | 2.113 | 1 | 0.602 | 1.08 | 1.04 |
| Sn8–O12 | 2.122 | 1 | 0.601 | 1.08 | 1.04 |
| Sn4–O24 | 2.131 | 1 | 0.588 | 1.09 | 1.04 |
| Sn6–O11 | 2.131 | 1 | 0.578 | 1.09 | 1.04 |
| Sn2–O23 | 2.138 | 1 | 0.571 | 1.09 | 1.05 |
| Sn7–O10 | 2.140 | 1 | 0.568 | 1.09 | 1.05 |
| Sn4–O22 | 2.174 | 1 | 0.523 | 1.11 | 1.07 |
| Sn8–O10 | 2.192 | 1 | 0.503 | 1.12 | 1.07 |
| In2–O11 | 2.065 | 1 | 0.651 | 1.07 | 0.99 |
| In4–O23 | 2.070 | 1 | 0.646 | 1.08 | 0.99 |
| In4–O16 | 2.084 | 1 | 0.622 | 1.08 | 1.00 |
| In2–O4 | 2.085 | 1 | 0.620 | 1.08 | 1.00 |
| In4–O22 | 2.097 | 1 | 0.603 | 1.07 | 1.03 |
| In2–O10 | 2.134 | 1 | 0.558 | 1.09 | 1.05 |
| In3–O14 | 2.163 | 1 | 0.514 | 1.10 | 1.06 |
| In1–O2 | 2.171 | 1 | 0.506 | 1.11 | 1.06 |
| Cu2–O1 | 1.968 | 1 | 0.588 | 0.96 | 1.00 |
| Cu5–O15 | 1.987 | 1 | 0.565 | 0.97 | 1.01 |
| Cu1–O12 | 1.999 | 1 | 0.546 | 0.98 | 1.02 |
| Cu6–O13 | 2.022 | 1 | 0.516 | 0.99 | 1.03 |
| Cu3–O10 | 2.031 | 1 | 0.507 | 1.00 | 1.04 |
| Cu4–O24 | 2.032 | 1 | 0.505 | 1.00 | 1.04 |
| Cu5–S2 | 2.260 | 1 | 0.536 | 1.04 | 1.22 |
| Cu2–S2 | 2.283 | 1 | 0.516 | 1.05 | 1.23 |
| Cu6–S4 | 2.291 | 1 | 0.505 | 1.05 | 1.24 |
| Cu4–S4 | 2.366 | 1 | 0.438 | 1.09 | 1.28 |
| Cu1–S2 | 2.368 | 1 | 0.435 | 1.09 | 1.28 |
| In2–S3 | 2.456 | 1 | 0.500 | 1.18 | 1.28 |
| In4–S1 | 2.462 | 1 | 0.494 | 1.18 | 1.28 |
| In1–S1 | 2.608 | 1 | 0.366 | 1.23 | 1.38 |
| In3–S3 | 2.644 | 1 | 0.342 | 1.24 | 1.40 |
| Ag1–O3 | 2.216 | 1 | 0.452 | 1.15 | 1.06 |
| Ag3–O22 | 2.348 | 1 | 0.338 | 1.22 | 1.13 |
| Ag1–S4 | 2.525 | 1 | 0.407 | 1.24 | 1.29 |
| Ag4–S3 | 2.562 | 1 | 0.382 | 1.26 | 1.31 |
| Ag2–S1 | 2.591 | 1 | 0.360 | 1.27 | 1.32 |
| In3–Cu1 | 2.602 | 1 | 0.305 | 1.35 | 1.25 |
| In3–Cu5 | 2.637 | 1 | 0.284 | 1.37 | 1.27 |
| In3–Cu3 | 2.656 | 1 | 0.288 | 1.38 | 1.27 |
| In1–Cu4 | 2.663 | 1 | 0.280 | 1.38 | 1.28 |
| In3–Cu6 | 2.811 | 1 | 0.249 | 1.46 | 1.35 |
| Cu3–Cu6 | 2.336 | 1 | 0.394 | 1.17 | 1.17 |
| Cu1–Cu5 | 2.456 | 1 | 0.317 | 1.23 | 1.23 |
| Cu5–Cu6 | 2.551 | 1 | 0.268 | 1.28 | 1.28 |
| Cu1–Cu3 | 2.567 | 1 | 0.258 | 1.28 | 1.28 |
| Cu3–Cu4 | 2.605 | 1 | 0.239 | 1.30 | 1.30 |
| Cu1–Cu2 | 2.663 | 1 | 0.226 | 1.33 | 1.33 |
| Cu4–Cu6 | 2.663 | 1 | 0.226 | 1.33 | 1.33 |
| Cu2–Cu5 | 2.692 | 1 | 0.213 | 1.35 | 1.35 |
| Cu2–Ag3 | 2.511 | 1 | 0.339 | 1.18 | 1.33 |
| Cu4–Ag1 | 2.607 | 1 | 0.284 | 1.23 | 1.38 |
| Cu4–Ag4 | 2.624 | 1 | 0.291 | 1.21 | 1.42 |
| Cu1–Ag2 | 2.677 | 1 | 0.268 | 1.26 | 1.42 |
| Cu3–Ag4 | 2.705 | 1 | 0.244 | 1.30 | 1.41 |
| Cu2–Ag1 | 2.726 | 1 | 0.238 | 1.28 | 1.44 |
| Cu4–Ag3 | 2.745 | 1 | 0.224 | 1.29 | 1.45 |
| Cu2–Ag2 | 2.747 | 1 | 0.229 | 1.29 | 1.46 |
| Cu6–Ag4 | 2.780 | 1 | 0.222 | 1.31 | 1.47 |
| Cu1–Ag3 | 2.847 | 1 | 0.185 | 1.37 | 1.48 |
| Ag1–Ag3 | 2.755 | 1 | 0.286 | 1.38 | 1.38 |
| Ag2–Ag3 | 2.878 | 1 | 0.215 | 1.44 | 1.44 |
| In1–Ag4 | 2.725 | 1 | 0.331 | 1.34 | 1.39 |
| In3–Ag2 | 2.741 | 1 | 0.320 | 1.34 | 1.40 |
| In1–Ag1 | 2.781 | 1 | 0.269 | 1.36 | 1.42 |
| In1–Ag3 | 2.815 | 1 | 0.270 | 1.38 | 1.44 |
| In3–Ag4 | 2.962 | 1 | 0.191 | 1.45 | 1.51 |
| In1–Ag2 | 2.999 | 1 | 0.179 | 1.47 | 1.53 |
| In2–Ag4 | 3.416 | 1 | 0.105 | 1.71 | 1.71 |
| Li3–O20 | 1.883 | 1 | 0.239 | 0.72 | 1.17 |
| Li6–O8 | 1.888 | 1 | 0.235 | 0.72 | 1.17 |
| Li4–O9 | 1.894 | 1 | 0.237 | 0.72 | 1.17 |
| Li3–O7 | 1.897 | 1 | 0.231 | 0.72 | 1.18 |
| Li2–O6 | 1.901 | 1 | 0.227 | 0.72 | 1.18 |
| Li6–O19 | 1.904 | 1 | 0.225 | 0.72 | 1.18 |
| Li1–O21 | 1.909 | 1 | 0.228 | 0.71 | 1.20 |
| Li5–O18 | 1.911 | 1 | 0.220 | 0.73 | 1.18 |
| Li3–O3 | 1.919 | 1 | 0.215 | 0.73 | 1.19 |
| Li4–O1 | 1.938 | 1 | 0.208 | 0.72 | 1.22 |
| Li6–O15 | 1.942 | 1 | 0.204 | 0.74 | 1.20 |
| Li1–O13 | 1.947 | 1 | 0.205 | 0.72 | 1.23 |
| Li4–O14 | 1.965 | 1 | 0.194 | 0.73 | 1.24 |
| Li5–O5 | 1.967 | 1 | 0.190 | 0.73 | 1.24 |
| Li1–O2 | 1.990 | 1 | 0.182 | 0.74 | 1.25 |
| Li2–O17 | 2.006 | 1 | 0.172 | 0.74 | 1.26 |
| Li2–O12 | 2.049 | 1 | 0.154 | 0.76 | 1.29 |
| Li5–O24 | 2.050 | 1 | 0.153 | 0.76 | 1.29 |
| Li5–S4 | 2.506 | 1 | 0.111 | 0.83 | 1.68 |
| Li2–S2 | 2.533 | 1 | 0.104 | 0.84 | 1.70 |
| Na1–O5 | 2.362 | 1 | 0.135 | 1.06 | 1.30 |
| Na2–O8 | 2.388 | 1 | 0.128 | 1.07 | 1.31 |
| Na4–O20 | 2.408 | 1 | 0.121 | 1.08 | 1.32 |
| Na3–O17 | 2.427 | 1 | 0.118 | 1.07 | 1.36 |
| Na3–O18 | 2.458 | 1 | 0.108 | 1.08 | 1.38 |
| Na3–O16 | 2.469 | 1 | 0.106 | 1.09 | 1.38 |
| Na2–O7 | 2.472 | 1 | 0.103 | 1.09 | 1.38 |
| Na4–O19 | 2.485 | 1 | 0.100 | 1.09 | 1.39 |
| Na1–O4 | 2.517 | 1 | 0.093 | 1.11 | 1.41 |
| Na4–O9 | 2.558 | 1 | 0.085 | 1.13 | 1.43 |
| Na2–O21 | 2.561 | 1 | 0.085 | 1.13 | 1.43 |
| Na1–O6 | 2.592 | 1 | 0.078 | 1.14 | 1.45 |
| Li5–Cu4 | 2.618 | 1 | 0.081 | 0.92 | 1.70 |
| Li2–Cu1 | 2.659 | 1 | 0.079 | 0.90 | 1.75 |
| Li5–Cu3 | 3.062 | 1 | 0.047 | 1.10 | 1.96 |
| Na3–Sn1 | 2.982 | 1 | 0.069 | 1.22 | 1.76 |
| Na4–Sn3 | 3.001 | 1 | 0.067 | 1.20 | 1.80 |
| Na2–Sn7 | 3.006 | 1 | 0.068 | 1.20 | 1.80 |
| Na1–Sn5 | 3.052 | 1 | 0.064 | 1.22 | 1.83 |
| Na4–S2 | 2.845 | 1 | 0.085 | 1.14 | 1.71 |
| Na2–S4 | 2.886 | 1 | 0.079 | 1.15 | 1.73 |
| Na1–S2 | 2.906 | 1 | 0.078 | 1.16 | 1.74 |
| Na3–S1 | 2.925 | 1 | 0.072 | 1.17 | 1.75 |
| Na1–S4 | 2.939 | 1 | 0.070 | 1.18 | 1.76 |
| Na1–S3 | 2.972 | 1 | 0.064 | 1.19 | 1.78 |
| Na3–S4 | 3.072 | 1 | 0.060 | 1.20 | 1.87 |
| Na2–S3 | 3.088 | 1 | 0.053 | 1.24 | 1.85 |
| Na4–S1 | 3.091 | 1 | 0.051 | 1.24 | 1.85 |
| Na4–S3 | 3.182 | 1 | 0.042 | 1.24 | 1.94 |
| Na3–Ag1 | 2.950 | 1 | 0.070 | 1.18 | 1.77 |
| Na3–Ag3 | 3.085 | 1 | 0.054 | 1.23 | 1.85 |
| Na2–Ag4 | 3.146 | 1 | 0.045 | 1.26 | 1.89 |
| Na4–Ag2 | 3.192 | 1 | 0.042 | 1.28 | 1.92 |
| Li2–Ag3 | 2.957 | 1 | 0.053 | 1.01 | 1.95 |
| Li1–Ag4 | 3.044 | 1 | 0.042 | 0.97 | 2.07 |
| Li4–Ag2 | 3.053 | 1 | 0.043 | 0.98 | 2.08 |
| Na1–Cu5 | 3.056 | 1 | 0.055 | 1.25 | 1.80 |
| Na1–Cu3 | 3.236 | 1 | 0.038 | 1.33 | 1.91 |
| Na1–Cu1 | 3.433 | 1 | 0.042 | 1.30 | 2.13 |
| Na2–Na3 | 3.923 | 1 | 0.021 | 1.61 | 2.31 |
| Na1–Na4 | 3.962 | 1 | 0.026 | 2.46 | 1.51 |
| Li1–Li5 | 2.755 | 1 | 0.021 | 1.18 | 1.57 |
| Li2–Li4 | 2.765 | 1 | 0.021 | 1.55 | 1.22 |

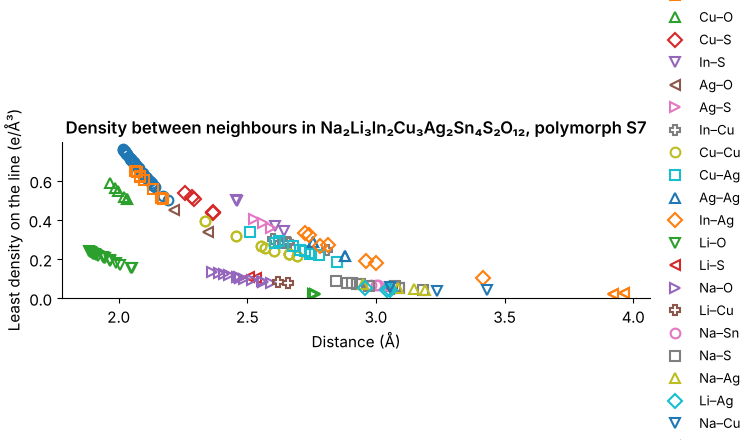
The least electron density on the straight line between each pair of neighbours, against their distance.

This is the density in e/Å³ along the densest contact of each pair of elements, against the share of the way from the first atom to the second.

| Share | Sn–O, 2.02 Å | In–O, 2.06 Å | Cu–O, 1.97 Å | Cu–S, 2.26 Å | In–S, 2.46 Å | Ag–O, 2.22 Å | Ag–S, 2.53 Å | In–Cu, 2.60 Å | Cu–Cu, 2.34 Å | Cu–Ag, 2.51 Å | Ag–Ag, 2.75 Å | In–Ag, 2.72 Å | Li–O, 1.88 Å | Li–S, 2.51 Å | Na–O, 2.36 Å | Li–Cu, 2.62 Å | Na–Sn, 2.98 Å | Na–S, 2.84 Å | Na–Ag, 2.95 Å | Li–Ag, 2.96 Å | Na–Cu, 3.06 Å | Na–Na, 3.96 Å | Li–Li, 2.75 Å |
| --- | --- | --- | --- | --- | --- | --- | --- | --- | --- | --- | --- | --- | --- | --- | --- | --- | --- | --- | --- | --- | --- | --- | --- |
| 0.15 | 33.8 | 30.1 | 39.1 | 29.4 | 23.1 | 23.1 | 18.3 | 21.3 | 26.6 | 22.1 | 16.1 | 19.8 | 4.52 | 1.8 | 10.8 | 1.53 | 5.31 | 6.24 | 5.53 | 0.95 | 4.88 | 1.67 | 1.25 |
| 0.20 | 22.1 | 19.6 | 19.6 | 12 | 13 | 14.6 | 10.9 | 10.8 | 10.4 | 7.86 | 8.46 | 9.18 | 1.79 | 0.568 | 4.36 | 0.465 | 1.64 | 2.04 | 1.73 | 0.258 | 1.47 | 0.367 | 0.347 |
| 0.25 | 12.3 | 11.2 | 8.52 | 4.61 | 5.71 | 8.36 | 5.2 | 4.39 | 3.95 | 2.84 | 3.63 | 3.53 | 0.768 | 0.212 | 1.72 | 0.168 | 0.522 | 0.678 | 0.559 | 0.0926 | 0.456 | 0.095 | 0.105 |
| 0.30 | 5.9 | 5.5 | 3.67 | 1.92 | 2.4 | 4.17 | 2.32 | 1.81 | 1.66 | 1.2 | 1.57 | 1.43 | 0.38 | 0.119 | 0.691 | 0.092 | 0.187 | 0.246 | 0.2 | 0.0573 | 0.159 | 0.0379 | 0.0425 |
| 0.35 | 2.79 | 2.63 | 1.7 | 0.97 | 1.12 | 2.03 | 1.11 | 0.857 | 0.852 | 0.63 | 0.761 | 0.702 | 0.252 | 0.114 | 0.303 | 0.0805 | 0.09 | 0.114 | 0.0932 | 0.0529 | 0.0734 | 0.0276 | 0.026 |
| 0.40 | 1.45 | 1.35 | 0.923 | 0.634 | 0.66 | 1.04 | 0.618 | 0.499 | 0.545 | 0.415 | 0.44 | 0.44 | 0.248 | 0.144 | 0.166 | 0.0883 | 0.0694 | 0.0854 | 0.07 | 0.0581 | 0.0549 | 0.0265 | 0.0218 |
| 0.45 | 0.922 | 0.827 | 0.641 | 0.54 | 0.515 | 0.616 | 0.439 | 0.359 | 0.423 | 0.344 | 0.317 | 0.349 | 0.314 | 0.198 | 0.135 | 0.106 | 0.0764 | 0.101 | 0.0793 | 0.0701 | 0.0593 | 0.027 | 0.0214 |
| 0.50 | 0.766 | 0.659 | 0.591 | 0.56 | 0.507 | 0.464 | 0.408 | 0.31 | 0.394 | 0.353 | 0.286 | 0.332 | 0.441 | 0.279 | 0.165 | 0.135 | 0.0974 | 0.146 | 0.11 | 0.0941 | 0.075 | 0.0272 | 0.0224 |
| 0.55 | 0.811 | 0.686 | 0.687 | 0.653 | 0.577 | 0.473 | 0.46 | 0.311 | 0.429 | 0.437 | 0.32 | 0.371 | 0.649 | 0.398 | 0.246 | 0.181 | 0.134 | 0.222 | 0.17 | 0.143 | 0.104 | 0.0267 | 0.0243 |
| 0.60 | 1.01 | 0.865 | 0.932 | 0.795 | 0.707 | 0.609 | 0.579 | 0.37 | 0.556 | 0.661 | 0.445 | 0.497 | 0.985 | 0.57 | 0.395 | 0.268 | 0.203 | 0.344 | 0.286 | 0.246 | 0.154 | 0.0258 | 0.0271 |
| 0.65 | 1.39 | 1.23 | 1.37 | 0.974 | 0.886 | 0.905 | 0.758 | 0.548 | 0.87 | 1.19 | 0.767 | 0.824 | 1.52 | 0.796 | 0.662 | 0.461 | 0.354 | 0.532 | 0.539 | 0.485 | 0.248 | 0.0266 | 0.033 |
| 0.70 | 2.02 | 1.84 | 2.07 | 1.17 | 1.1 | 1.45 | 0.979 | 1.02 | 1.68 | 2.42 | 1.57 | 1.65 | 2.33 | 1.06 | 1.15 | 0.941 | 0.763 | 0.792 | 1.15 | 1.08 | 0.476 | 0.0368 | 0.0502 |
| 0.75 | 3 | 2.81 | 3.15 | 1.42 | 1.32 | 2.37 | 1.22 | 2.41 | 3.95 | 5.29 | 3.63 | 3.77 | 3.54 | 1.33 | 2.01 | 2.31 | 2.05 | 1.1 | 2.72 | 2.64 | 1.11 | 0.0938 | 0.113 |
| 0.80 | 4.39 | 4.23 | 4.68 | 2.52 | 1.93 | 3.83 | 1.73 | 6.82 | 10.4 | 10.9 | 8.45 | 8.69 | 5.18 | 1.86 | 3.44 | 6.61 | 6.24 | 1.44 | 6.74 | 6.65 | 3.29 | 0.366 | 0.353 |
| 0.85 | 6.17 | 6.05 | 6.62 | 9.73 | 6.52 | 5.82 | 5.65 | 20.1 | 26.4 | 18.2 | 16.1 | 16.4 | 7.22 | 5.88 | 5.53 | 19.6 | 17.4 | 3.21 | 14.3 | 14.3 | 11.5 | 1.67 | 1.25 |

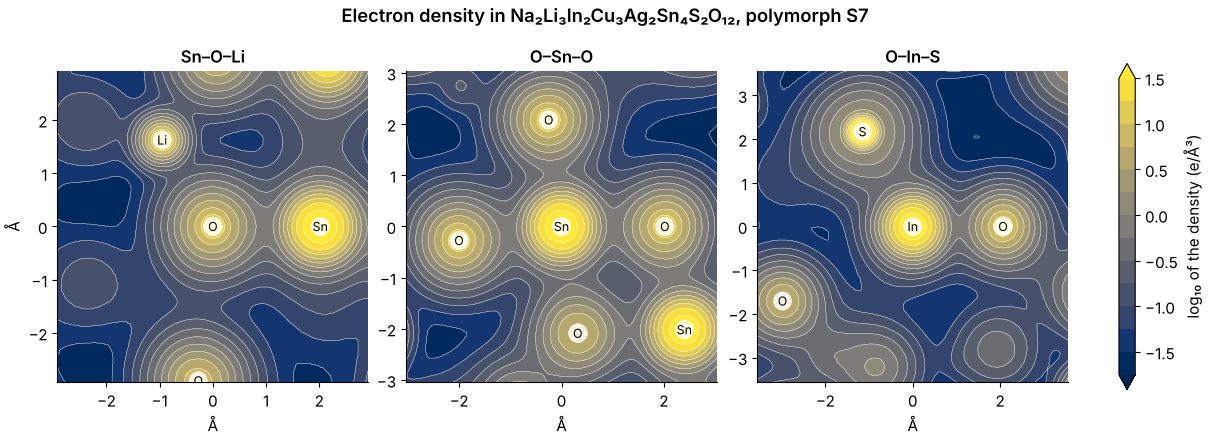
The density of all electrons in planes through Sn–O–Li, O–Sn–O and O–In–S, with contours a quarter of a decade apart. Atoms within 0.35 Å of a plane are labelled.

The electron localisation function, ELF, is near 1 where electrons pair, 0.5 in a uniform gas, and near 0 between closed shells. It was found from the smooth valence orbitals on a grid of 54×56×64 points, so it is only qualitative near a nucleus, and means nothing inside the cores. These are its values along the same lines.

| Share | Sn–O | In–O | Cu–O | Cu–S | In–S | Ag–O | Ag–S | In–Cu | Cu–Cu | Cu–Ag | Ag–Ag | In–Ag | Li–O | Li–S | Na–O | Li–Cu | Na–Sn | Na–S | Na–Ag | Li–Ag | Na–Cu | Na–Na | Li–Li |
| --- | --- | --- | --- | --- | --- | --- | --- | --- | --- | --- | --- | --- | --- | --- | --- | --- | --- | --- | --- | --- | --- | --- | --- |
| 0.25 | 0.04 | 0.04 | 0.05 | 0.11 | 0.10 | 0.62 | 0.58 | 0.15 | 0.14 | 0.18 | 0.55 | 0.17 | 0.52 | 0.12 | 0.33 | 0.03 | 0.28 | 0.32 | 0.30 | 0.01 | 0.29 | 0.04 | 0.07 |
| 0.30 | 0.11 | 0.10 | 0.10 | 0.17 | 0.19 | 0.56 | 0.47 | 0.24 | 0.20 | 0.22 | 0.41 | 0.25 | 0.19 | 0.01 | 0.28 | 0.01 | 0.07 | 0.13 | 0.11 | 0.01 | 0.09 | 0.01 | 0.01 |
| 0.35 | 0.19 | 0.16 | 0.13 | 0.17 | 0.22 | 0.43 | 0.30 | 0.26 | 0.21 | 0.20 | 0.27 | 0.25 | 0.03 | 0.07 | 0.11 | 0.03 | 0.01 | 0.02 | 0.02 | 0.02 | 0.01 | 0.02 | 0.00 |
| 0.40 | 0.24 | 0.18 | 0.12 | 0.18 | 0.21 | 0.26 | 0.18 | 0.24 | 0.21 | 0.18 | 0.20 | 0.25 | 0.07 | 0.32 | 0.03 | 0.06 | 0.02 | 0.03 | 0.02 | 0.04 | 0.02 | 0.03 | 0.01 |
| 0.45 | 0.27 | 0.17 | 0.11 | 0.28 | 0.27 | 0.13 | 0.16 | 0.24 | 0.26 | 0.20 | 0.19 | 0.30 | 0.29 | 0.67 | 0.03 | 0.10 | 0.03 | 0.16 | 0.08 | 0.06 | 0.07 | 0.04 | 0.01 |
| 0.50 | 0.31 | 0.18 | 0.18 | 0.49 | 0.48 | 0.10 | 0.27 | 0.27 | 0.30 | 0.21 | 0.19 | 0.34 | 0.59 | 0.82 | 0.14 | 0.12 | 0.06 | 0.55 | 0.17 | 0.08 | 0.15 | 0.04 | 0.01 |
| 0.55 | 0.45 | 0.33 | 0.42 | 0.68 | 0.70 | 0.20 | 0.49 | 0.25 | 0.27 | 0.22 | 0.20 | 0.29 | 0.81 | 0.86 | 0.46 | 0.14 | 0.09 | 0.78 | 0.22 | 0.12 | 0.18 | 0.04 | 0.01 |
| 0.60 | 0.64 | 0.58 | 0.69 | 0.78 | 0.82 | 0.44 | 0.70 | 0.19 | 0.24 | 0.26 | 0.21 | 0.24 | 0.86 | 0.89 | 0.69 | 0.14 | 0.12 | 0.85 | 0.25 | 0.17 | 0.19 | 0.03 | 0.01 |
| 0.65 | 0.78 | 0.77 | 0.82 | 0.81 | 0.84 | 0.70 | 0.79 | 0.18 | 0.23 | 0.36 | 0.28 | 0.28 | 0.87 | 0.90 | 0.80 | 0.17 | 0.17 | 0.88 | 0.30 | 0.25 | 0.18 | 0.02 | 0.01 |
| 0.70 | 0.82 | 0.82 | 0.85 | 0.78 | 0.83 | 0.83 | 0.80 | 0.21 | 0.22 | 0.48 | 0.41 | 0.41 | 0.87 | 0.89 | 0.85 | 0.20 | 0.23 | 0.89 | 0.40 | 0.38 | 0.20 | 0.01 | 0.00 |
| 0.75 | 0.80 | 0.81 | 0.83 | 0.69 | 0.77 | 0.84 | 0.75 | 0.19 | 0.15 | 0.58 | 0.55 | 0.54 | 0.85 | 0.85 | 0.86 | 0.19 | 0.19 | 0.87 | 0.53 | 0.52 | 0.23 | 0.04 | 0.07 |

| Pair | Mean ELF where the density is least |
| --- | --- |
| Sn–O | 0.29 |
| In–O | 0.20 |
| Cu–O | 0.15 |
| Cu–S | 0.30 |
| In–S | 0.33 |
| Ag–O | 0.11 |
| Ag–S | 0.23 |
| In–Cu | 0.29 |
| Cu–Cu | 0.23 |
| Cu–Ag | 0.19 |
| Ag–Ag | 0.16 |
| In–Ag | 0.24 |
| Li–O | 0.02 |
| Li–S | 0.03 |
| Na–O | 0.02 |
| Li–Cu | 0.02 |
| Na–Sn | 0.02 |
| Na–S | 0.02 |
| Na–Ag | 0.02 |
| Li–Ag | 0.02 |
| Na–Cu | 0.02 |
| Na–Na | 0.03 |
| Li–Li | 0.01 |

Its maxima above 0.6 that lie over 0.45 Å from every nucleus mark bonding pairs, lone pairs, or the closed outer shell of an anion or a cation. One this close to a heavy atom can lie inside its core. In a void with almost no density the function is unreliable. Those over 0.5 Å beyond the nearest atom's covalent radius aren't listed. This is the highest beside each site.

| Nearest site | ELF | Fractional position | Distance (Å) | Next nearest | Its distance (Å) |
| --- | --- | --- | --- | --- | --- |
| S4 | 0.91 | 0.593 0.786 0.438 | 0.89 | Li5 | 1.70 |
| S3 | 0.90 | 0.759 0.107 0.672 | 0.89 | Na1 | 2.47 |
| S2 | 0.90 | 0.593 0.786 0.922 | 0.91 | Li2 | 1.69 |
| S1 | 0.90 | 0.741 0.107 0.172 | 0.84 | Na3 | 2.37 |
| O16 | 0.88 | 0.407 0.929 0.062 | 0.60 | Na3 | 2.06 |
| O1 | 0.88 | 0.074 0.661 0.969 | 0.64 | Li4 | 1.30 |
| O12 | 0.88 | 0.352 0.518 0.859 | 0.59 | Li2 | 1.50 |
| O24 | 0.88 | 0.352 0.518 0.359 | 0.61 | Li5 | 1.49 |
| O4 | 0.88 | 0.407 0.929 0.578 | 0.60 | Na1 | 1.98 |
| O15 | 0.88 | 0.074 0.929 0.719 | 0.62 | Li6 | 1.33 |
| O11 | 0.88 | 0.426 0.143 0.875 | 0.56 | In2 | 2.22 |
| O14 | 0.88 | 0.074 0.536 0.797 | 0.64 | Li4 | 1.33 |
| O23 | 0.88 | 0.426 0.143 0.391 | 0.61 | Sn2 | 2.26 |
| O2 | 0.88 | 0.074 0.536 0.297 | 0.65 | Li1 | 1.34 |
| O13 | 0.88 | 0.093 0.679 0.469 | 0.62 | Li1 | 1.38 |
| O3 | 0.88 | 0.093 0.946 0.219 | 0.63 | Li3 | 1.31 |
| O6 | 0.88 | 0.352 0.768 0.859 | 0.63 | Li2 | 1.28 |
| O18 | 0.88 | 0.352 0.768 0.359 | 0.59 | Li5 | 1.33 |
| O9 | 0.88 | 0.093 0.411 0.969 | 0.58 | Li4 | 1.33 |
| O21 | 0.88 | 0.037 0.304 0.500 | 0.62 | Na2 | 2.02 |
| O8 | 0.88 | 0.111 0.054 0.547 | 0.65 | Li6 | 1.29 |
| O19 | 0.87 | 0.111 0.179 0.719 | 0.59 | Li6 | 1.37 |
| O7 | 0.87 | 0.111 0.179 0.219 | 0.63 | Li3 | 1.33 |
| O17 | 0.87 | 0.315 0.625 0.047 | 0.58 | Li2 | 1.57 |
| O20 | 0.87 | 0.037 0.036 0.953 | 0.63 | Na4 | 1.91 |
| O5 | 0.87 | 0.315 0.625 0.547 | 0.57 | Li5 | 1.54 |
| O22 | 0.86 | 0.426 0.375 0.078 | 0.60 | Ag3 | 1.76 |
| O10 | 0.86 | 0.444 0.375 0.578 | 0.56 | Cu3 | 1.50 |
| Ag1 | 0.63 | 0.889 0.768 0.234 | 0.54 | O3 | 1.72 |
| Ag3 | 0.63 | 0.537 0.571 0.109 | 0.53 | O17 | 2.05 |
| Ag2 | 0.62 | 0.685 0.321 0.984 | 0.50 | S1 | 2.20 |
| Ag4 | 0.62 | 0.704 0.304 0.484 | 0.54 | S3 | 2.10 |

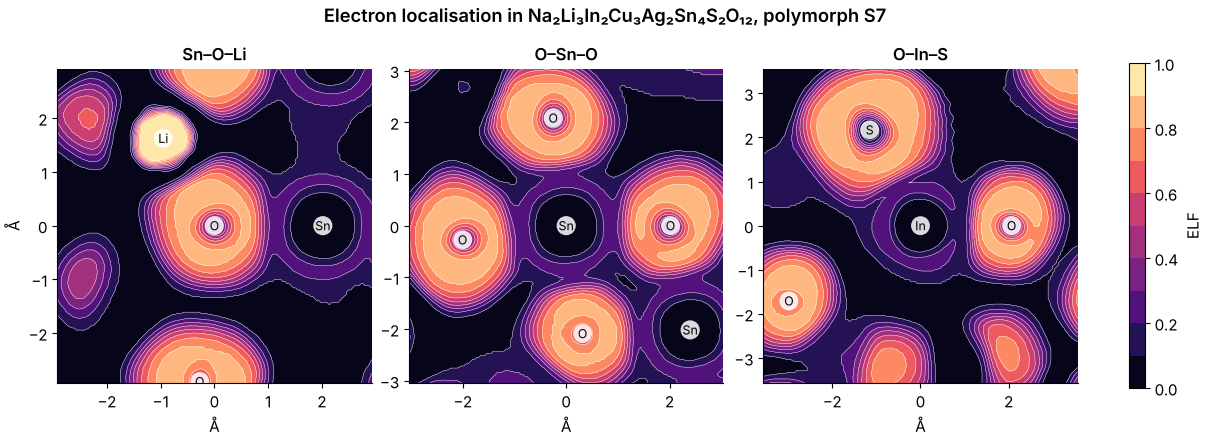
The electron localisation function of the valence electrons in planes through Sn–O–Li, O–Sn–O and O–In–S. Atoms within 0.35 Å of a plane are labelled, and values inside their cores mean nothing. Any specks or ragged edges where the density is low are numerical noise.

VASP averages an electron's electrostatic energy in the smooth density over a small sphere round each nucleus. Between atoms of one element, a lower energy tends to bind the core electrons more tightly. It isn't a core level, which also feels exchange and correlation, and the true shape of the atom's own shells inside its sphere. So calculated core levels can split by more or less. These are VASP's values in eV, with the atoms in order of atomic number.

```
 average (electrostatic) potential at core
       1 -39.9897       2 -39.7066       3 -39.6610       4 -39.8970       5 -39.5666
       6 -39.7156       7-119.8676       8-120.1261       9-119.6640      10-119.8646
      11-119.2605      12-119.1738      13-119.2095      14-119.2004      15-119.1328
      16-120.5018      17-119.9891      18-119.7558      19-119.7624      20-120.0274
      21-119.7573      22-119.8560      23-119.4306      24-119.2043      25-119.2103
      26-119.1852      27-119.1171      28-120.2863      29-119.9779      30-119.7167
      31 -48.9944      32 -49.1220      33 -49.2994      34 -49.0883      35-140.1118
      36-139.5118      37-140.0682      38-139.4324      39 -59.6866      40 -59.4291
      41 -59.5738      42 -59.6111      43 -59.5719      44 -59.5324      45 -94.9176
      46 -95.0074      47 -94.8684      48 -95.0713      49 -79.4383      50 -79.8091
      51 -79.2957      52 -79.7846      53 -81.6702      54 -81.5715      55 -81.5207
      56 -81.6793      57 -81.6044      58 -81.5971      59 -81.5521      60 -81.6145
```

| Site | Energy at the core (eV) | Below the element's mean (eV) | Madelung potential of the Bader charges (V) | Of the nominal charges (V) |
| --- | --- | --- | --- | --- |
| Na1 | -48.994 | -0.13 | -9.14 | -14.21 |
| Na2 | -49.122 | 0.00 | -9.87 | -14.77 |
| Na3 | -49.299 | +0.17 | -8.93 | -13.41 |
| Na4 | -49.088 | -0.04 | -9.92 | -15.16 |
| Li1 | -39.990 | +0.23 | -11.40 | -12.25 |
| Li2 | -39.707 | -0.05 | -12.57 | -15.79 |
| Li3 | -39.661 | -0.10 | -12.96 | -18.67 |
| Li4 | -39.897 | +0.14 | -11.51 | -12.53 |
| Li5 | -39.567 | -0.19 | -12.45 | -15.67 |
| Li6 | -39.716 | -0.04 | -12.80 | -18.65 |
| In1 | -79.438 | -0.14 | -6.91 | -3.50 |
| In2 | -79.809 | +0.23 | -16.55 | -18.72 |
| In3 | -79.296 | -0.29 | -6.21 | -2.42 |
| In4 | -79.785 | +0.20 | -16.67 | -18.98 |
| Cu1 | -59.687 | +0.12 | -3.05 | -2.94 |
| Cu2 | -59.429 | -0.14 | -4.84 | -3.86 |
| Cu3 | -59.574 | +0.01 | -2.13 | -2.16 |
| Cu4 | -59.611 | +0.04 | -3.54 | -2.99 |
| Cu5 | -59.572 | 0.00 | -3.64 | -5.66 |
| Cu6 | -59.532 | -0.04 | -3.82 | -3.40 |
| Ag1 | -94.918 | -0.05 | -2.17 | -4.60 |
| Ag2 | -95.007 | +0.04 | +1.23 | -4.14 |
| Ag3 | -94.868 | -0.10 | -1.66 | -2.21 |
| Ag4 | -95.071 | +0.11 | +1.33 | -4.04 |
| Sn1 | -81.670 | +0.07 | -25.40 | -39.71 |
| Sn2 | -81.572 | -0.03 | -25.95 | -42.36 |
| Sn3 | -81.521 | -0.08 | -25.62 | -41.38 |
| Sn4 | -81.679 | +0.08 | -25.70 | -39.64 |
| Sn5 | -81.604 | 0.00 | -25.29 | -39.56 |
| Sn6 | -81.597 | 0.00 | -25.85 | -42.28 |
| Sn7 | -81.552 | -0.05 | -25.45 | -41.09 |
| Sn8 | -81.615 | +0.01 | -25.63 | -39.56 |
| S1 | -140.112 | +0.33 | +7.70 | +11.17 |
| S2 | -139.512 | -0.27 | +7.57 | +16.70 |
| S3 | -140.068 | +0.29 | +7.73 | +11.24 |
| S4 | -139.432 | -0.35 | +7.40 | +16.55 |
| O1 | -119.868 | +0.23 | +16.30 | +27.55 |
| O2 | -120.126 | +0.49 | +16.53 | +26.53 |
| O3 | -119.664 | +0.03 | +15.48 | +24.41 |
| O4 | -119.865 | +0.23 | +16.30 | +19.04 |
| O5 | -119.260 | -0.38 | +16.40 | +25.07 |
| O6 | -119.174 | -0.46 | +16.26 | +22.11 |
| O7 | -119.210 | -0.43 | +16.13 | +22.21 |
| O8 | -119.200 | -0.44 | +16.27 | +21.93 |
| O9 | -119.133 | -0.50 | +16.11 | +23.98 |
| O10 | -120.502 | +0.87 | +15.89 | +23.94 |
| O11 | -119.989 | +0.35 | +16.17 | +19.62 |
| O12 | -119.756 | +0.12 | +15.49 | +26.21 |
| O13 | -119.762 | +0.13 | +16.04 | +27.31 |
| O14 | -120.027 | +0.39 | +16.75 | +26.80 |
| O15 | -119.757 | +0.12 | +15.71 | +24.95 |
| O16 | -119.856 | +0.22 | +16.20 | +18.92 |
| O17 | -119.431 | -0.21 | +15.81 | +24.91 |
| O18 | -119.204 | -0.43 | +16.41 | +22.37 |
| O19 | -119.210 | -0.43 | +16.20 | +22.13 |
| O20 | -119.185 | -0.45 | +16.27 | +21.99 |
| O21 | -119.117 | -0.52 | +16.18 | +24.23 |
| O22 | -120.286 | +0.65 | +15.81 | +23.11 |
| O23 | -119.978 | +0.34 | +16.15 | +19.73 |
| O24 | -119.717 | +0.08 | +15.49 | +26.25 |

The Madelung potentials are Ewald sums over point charges at the other nuclei. A higher one binds electrons more tightly, but it leaves out the atom's own charge and the shapes of its neighbours, so it need not follow small shifts. Their energy, E = ½ Σ qV, is -10.27 eV per atom with the Bader charges and -23.12 with the nominal ones.

## Thermal expansion and heat capacity of polymorph S7

The phonons here are calculated in the learned interatomic potential that was used for the structure search.

A harmonic crystal doesn't expand. A real one does because its frequencies change with strain, so that straining it can lower the phonons' free energy at the cost of some elastic energy. Two routes are taken. The first expands to first order about the static structure, which gives every direction. The second finds the least of the free energy over several volumes, which also gives the bulk modulus against temperature, but it keeps the static shape of the cell at each volume. Neither includes the change of frequency that the phonons' own amplitudes bring.

### Polymorph S7

The structure (P1, 60 atoms) was taken from DFT and relaxed again in the learned potential, since phonons need a structure at rest in the forces that are used. Its volume went from 14.083 to 14.035 Å³ per atom, a change of −0.3%, and the furthest that an atom moved within the cell was 0.073 Å. The conventional cell is then a = 9.019, b = 9.331 and c = 10.692 Å, with α = 90.1°, β = 91.8° and γ = 110.5°.

The force constants come from moving each of the 60 atoms of the primitive cell by ±0.02 Å along three axes, in a supercell of 2880 atoms whose shortest repeat is 36.3 Å. On a mesh of 8×6×6 wave vectors, which avoids Γ, the frequencies reach 20.54 THz and average 9.13 THz. The lowest is 0.25 THz, so none is imaginary.

The mesh's modes are spread as follows, per atom of the crystal. Each mode is divided among the elements by their shares of its kinetic energy.

| Frequency (THz) | All | Li | O | Na | S | Cu | Ag | In | Sn |
| --- | --- | --- | --- | --- | --- | --- | --- | --- | --- |
| 0.00 to 0.68 | 0.0030 | 0.0000 | 0.0004 | 0.0001 | 0.0001 | 0.0004 | 0.0005 | 0.0005 | 0.0009 |
| 0.68 to 1.37 | 0.0580 | 0.0003 | 0.0027 | 0.0012 | 0.0026 | 0.0137 | 0.0221 | 0.0087 | 0.0067 |
| 1.37 to 2.05 | 0.1169 | 0.0005 | 0.0058 | 0.0037 | 0.0042 | 0.0258 | 0.0476 | 0.0143 | 0.0150 |
| 2.05 to 2.74 | 0.1640 | 0.0010 | 0.0103 | 0.0169 | 0.0069 | 0.0319 | 0.0387 | 0.0288 | 0.0296 |
| 2.74 to 3.42 | 0.2267 | 0.0015 | 0.0132 | 0.0367 | 0.0105 | 0.0576 | 0.0272 | 0.0358 | 0.0442 |
| 3.42 to 4.11 | 0.2006 | 0.0014 | 0.0129 | 0.0277 | 0.0085 | 0.0509 | 0.0230 | 0.0353 | 0.0409 |
| 4.11 to 4.79 | 0.1696 | 0.0024 | 0.0129 | 0.0260 | 0.0107 | 0.0326 | 0.0125 | 0.0285 | 0.0439 |
| 4.79 to 5.48 | 0.1142 | 0.0044 | 0.0096 | 0.0223 | 0.0118 | 0.0223 | 0.0053 | 0.0112 | 0.0272 |
| 5.48 to 6.16 | 0.1306 | 0.0109 | 0.0140 | 0.0179 | 0.0261 | 0.0183 | 0.0136 | 0.0084 | 0.0213 |
| 6.16 to 6.85 | 0.1527 | 0.0149 | 0.0281 | 0.0356 | 0.0225 | 0.0155 | 0.0037 | 0.0036 | 0.0287 |
| 6.85 to 7.53 | 0.1194 | 0.0116 | 0.0314 | 0.0069 | 0.0177 | 0.0122 | 0.0017 | 0.0026 | 0.0356 |
| 7.53 to 8.22 | 0.1079 | 0.0098 | 0.0413 | 0.0018 | 0.0233 | 0.0040 | 0.0017 | 0.0045 | 0.0214 |
| 8.22 to 8.90 | 0.0988 | 0.0172 | 0.0407 | 0.0014 | 0.0180 | 0.0047 | 0.0009 | 0.0021 | 0.0138 |
| 8.90 to 9.59 | 0.0709 | 0.0108 | 0.0268 | 0.0003 | 0.0191 | 0.0037 | 0.0004 | 0.0031 | 0.0067 |
| 9.59 to 10.27 | 0.1010 | 0.0146 | 0.0549 | 0.0004 | 0.0152 | 0.0014 | 0.0002 | 0.0068 | 0.0076 |
| 10.27 to 10.95 | 0.0784 | 0.0178 | 0.0479 | 0.0003 | 0.0013 | 0.0015 | 0.0003 | 0.0015 | 0.0078 |
| 10.95 to 11.64 | 0.0373 | 0.0119 | 0.0212 | 0.0001 | 0.0002 | 0.0009 | 0.0001 | 0.0002 | 0.0026 |
| 11.64 to 12.32 | 0.0500 | 0.0101 | 0.0366 | 0.0001 | 0.0002 | 0.0004 | 0.0001 | 0.0004 | 0.0022 |
| 12.32 to 13.01 | 0.0641 | 0.0125 | 0.0484 | 0.0001 | 0.0001 | 0.0004 | 0.0001 | 0.0002 | 0.0023 |
| 13.01 to 13.69 | 0.1016 | 0.0271 | 0.0706 | 0.0001 | 0.0002 | 0.0002 | 0.0000 | 0.0003 | 0.0032 |
| 13.69 to 14.38 | 0.1286 | 0.0418 | 0.0800 | 0.0001 | 0.0001 | 0.0003 | 0.0000 | 0.0003 | 0.0060 |
| 14.38 to 15.06 | 0.1021 | 0.0249 | 0.0709 | 0.0001 | 0.0001 | 0.0002 | 0.0000 | 0.0002 | 0.0056 |
| 15.06 to 15.75 | 0.0875 | 0.0112 | 0.0716 | 0.0000 | 0.0001 | 0.0002 | 0.0000 | 0.0003 | 0.0040 |
| 15.75 to 16.43 | 0.0980 | 0.0124 | 0.0802 | 0.0000 | 0.0001 | 0.0002 | 0.0000 | 0.0003 | 0.0047 |
| 16.43 to 17.12 | 0.0972 | 0.0103 | 0.0807 | 0.0001 | 0.0001 | 0.0001 | 0.0000 | 0.0005 | 0.0055 |
| 17.12 to 17.80 | 0.0558 | 0.0036 | 0.0486 | 0.0000 | 0.0001 | 0.0000 | 0.0000 | 0.0003 | 0.0032 |
| 17.80 to 18.49 | 0.0674 | 0.0027 | 0.0597 | 0.0000 | 0.0001 | 0.0001 | 0.0000 | 0.0002 | 0.0046 |
| 18.49 to 19.17 | 0.0490 | 0.0018 | 0.0450 | 0.0000 | 0.0000 | 0.0001 | 0.0000 | 0.0001 | 0.0019 |
| 19.17 to 19.86 | 0.0822 | 0.0055 | 0.0742 | 0.0000 | 0.0000 | 0.0001 | 0.0000 | 0.0003 | 0.0019 |
| 19.86 to 20.54 | 0.0666 | 0.0051 | 0.0592 | 0.0001 | 0.0000 | 0.0001 | 0.0000 | 0.0008 | 0.0012 |

#### Heat capacity and entropy

With x = hν/kT, a mode adds k·x²eˣ/(eˣ − 1)² to the heat capacity, k[x/(eˣ − 1) − ln(1 − e⁻ˣ)] to the entropy, and hν/2 + kT ln(1 − e⁻ˣ) to the free energy. These are averaged over the mesh, and given per atom. The mean square frequency is 115.00 THz², which corresponds to a Debye temperature of (h/k)·√(5⟨ν²⟩/3) = 664 K.

| T (K) | Free energy (meV) | Energy (meV) | Entropy (k) | Cv (k) | Cv (J/(g K)) |
| --- | --- | --- | --- | --- | --- |
| 0 | 56.62 | 56.62 | 0.0000 | 0.0000 | 0.0000 |
| 30 | 56.55 | 56.80 | 0.0981 | 0.2355 | 0.0410 |
| 40 | 56.43 | 57.07 | 0.1873 | 0.3932 | 0.0684 |
| 50 | 56.22 | 57.48 | 0.2920 | 0.5500 | 0.0957 |
| 75 | 55.28 | 59.05 | 0.5838 | 0.9025 | 0.1570 |
| 100 | 53.70 | 61.33 | 0.8851 | 1.1982 | 0.2085 |
| 125 | 51.47 | 64.19 | 1.1804 | 1.4517 | 0.2526 |
| 150 | 48.62 | 67.56 | 1.4649 | 1.6708 | 0.2907 |
| 200 | 41.15 | 75.54 | 1.9958 | 2.0176 | 0.3510 |
| 250 | 31.50 | 84.80 | 2.4740 | 2.2633 | 0.3938 |
| 300 | 19.90 | 94.94 | 2.9028 | 2.4358 | 0.4238 |
| 350 | 6.55 | 105.71 | 3.2880 | 2.5581 | 0.4450 |
| 400 | −8.38 | 116.94 | 3.6357 | 2.6465 | 0.4604 |
| 450 | −24.74 | 128.49 | 3.9513 | 2.7118 | 0.4718 |
| 500 | −42.39 | 140.28 | 4.2397 | 2.7612 | 0.4804 |
| 600 | −81.18 | 164.39 | 4.7497 | 2.8290 | 0.4922 |
| 700 | −124.05 | 188.97 | 5.1892 | 2.8720 | 0.4996 |
| 800 | −170.46 | 213.85 | 5.5747 | 2.9008 | 0.5047 |
| 900 | −220.01 | 238.94 | 5.9176 | 2.9209 | 0.5082 |
| 1000 | −272.35 | 264.18 | 6.2262 | 2.9355 | 0.5107 |

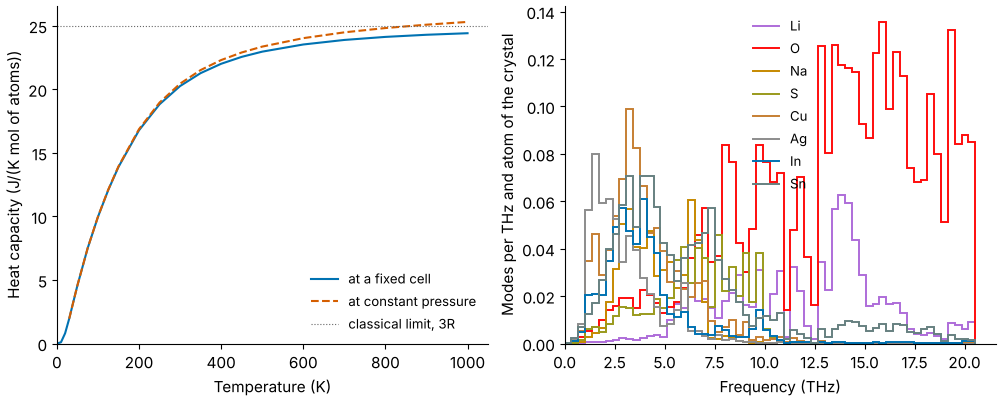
The lattice's heat capacity in S7 (left), and the density of the phonons from which it comes, divided among the elements by their shares of each mode's kinetic energy (right).

#### Stiffness

The cell was strained by ±0.6% in each of the six Voigt directions, with shears as engineering strains, and its atoms were relaxed each time. x, y and z are the Cartesian axes in which the conventional cell's unit vectors are a = (1.000, 0.000, 0.000), b = (−0.351, 0.936, 0.000), c = (−0.031, −0.013, 0.999). Stresses are in GPa, and positive in tension.

| Strain | xx | yy | zz | yz | xz | xy | Energy (meV/atom) | Largest shift (Å) |
| --- | --- | --- | --- | --- | --- | --- | --- | --- |
| +xx | 0.581 | 0.278 | 0.213 | −0.017 | 0.001 | 0.058 | 0.155 | 0.023 |
| −xx | −0.588 | −0.283 | −0.226 | 0.023 | −0.007 | −0.061 | 0.153 | 0.029 |
| +yy | 0.276 | 0.877 | 0.358 | −0.007 | 0.003 | −0.115 | 0.231 | 0.015 |
| −yy | −0.285 | −0.896 | −0.369 | 0.008 | −0.003 | 0.117 | 0.235 | 0.016 |
| +zz | 0.214 | 0.356 | 0.982 | −0.041 | −0.051 | −0.071 | 0.259 | 0.018 |
| −zz | −0.227 | −0.371 | −1.009 | 0.042 | 0.051 | 0.075 | 0.264 | 0.017 |
| +yz | −0.021 | −0.006 | −0.044 | 0.254 | −0.048 | −0.012 | 0.067 | 0.013 |
| −yz | 0.017 | 0.009 | 0.038 | −0.251 | 0.048 | 0.012 | 0.066 | 0.013 |
| +xz | 0.005 | 0.003 | −0.052 | −0.048 | 0.158 | −0.014 | 0.041 | 0.014 |
| −xz | −0.004 | −0.003 | 0.050 | 0.048 | −0.157 | 0.013 | 0.041 | 0.014 |
| +xy | 0.059 | −0.117 | −0.074 | −0.013 | −0.013 | 0.227 | 0.060 | 0.012 |
| −xy | −0.059 | 0.115 | 0.072 | 0.012 | 0.013 | −0.229 | 0.060 | 0.012 |

Each column of the stiffness is the difference between two such stresses over 0.012. So C₁₁ = (0.581 − (−0.588))/0.012 = 97.4 GPa. Making the matrix symmetric and giving it the relaxed structure's symmetry changes no entry by more than 0.1 GPa.

| C (GPa) | xx | yy | zz | yz | xz | xy |
| --- | --- | --- | --- | --- | --- | --- |
| xx | 97.4 | 46.7 | 36.6 | −3.2 | 0.7 | 9.9 |
| yy | 46.7 | 147.7 | 60.5 | −1.2 | 0.5 | −19.3 |
| zz | 36.6 | 60.5 | 165.9 | −6.8 | −8.5 | −12.2 |
| yz | −3.2 | −1.2 | −6.8 | 42.1 | −8.0 | −2.0 |
| xz | 0.7 | 0.5 | −8.5 | −8.0 | 26.2 | −2.2 |
| xy | 9.9 | −19.3 | −12.2 | −2.0 | −2.2 | 38.0 |

Its least eigenvalue is 20.7 GPa, so it resists every strain. Its inverse is the compliance S, and one over the sum of S's upper left nine entries is the static bulk modulus under even pressure, 71.4 GPa.

#### Grüneisen parameters

The force constants were calculated again in each of the twelve strained cells. A mode with eigenvector e and angular frequency ω then has γᵢ = −⟨e|∂D/∂εᵢ|e⟩/(2ω²) = −∂ln ω/∂εᵢ, where D is the dynamical matrix, and its volume parameter is the mean of γ along x, y and z. The optical modes at Γ are these. Modes within 0.005 THz share their mean. No separate long-range electric term is added to the phonons, so the splitting of longitudinal from transverse optical modes is missing at Γ and rough near it.

| Mode | THz | Mostly | γ xx | γ yy | γ zz | γ volume |
| --- | --- | --- | --- | --- | --- | --- |
| 4 | 1.22 | Ag 39% | 4.60 | −2.85 | 3.48 | 1.75 |
| 5 | 1.34 | Ag 49% | 2.06 | −0.23 | 0.75 | 0.86 |
| 6 | 1.45 | Ag 52% | 2.52 | −1.07 | 1.34 | 0.93 |
| 7 | 1.58 | Ag 55% | 0.87 | 0.11 | 1.44 | 0.81 |
| 8 | 1.67 | Cu 35% | −0.81 | −3.90 | −1.13 | −1.95 |
| 9 | 1.70 | Ag 54% | 4.35 | −2.29 | 2.40 | 1.48 |
| 10 | 1.80 | Ag 46% | 1.51 | 0.15 | 1.07 | 0.91 |
| 11 | 1.97 | Ag 46% | 1.05 | −1.18 | 0.51 | 0.13 |
| 12 | 2.01 | In 25% | 1.16 | −0.11 | 1.22 | 0.76 |
| 13 | 2.07 | Ag 40% | 0.96 | 0.29 | 2.08 | 1.11 |
| 14 | 2.17 | Ag 26% | 0.82 | 0.30 | 0.96 | 0.69 |
| 15 | 2.37 | Cu 36% | 0.82 | −0.50 | 2.35 | 0.89 |
| 16 | 2.43 | Ag 27% | 1.55 | −0.27 | 1.52 | 0.93 |
| 17 | 2.47 | Ag 32% | 0.51 | 0.20 | 1.57 | 0.76 |
| 18 | 2.58 | Na 29% | 0.52 | 1.02 | 1.76 | 1.10 |
| 19 | 2.67 | Ag 37% | 1.30 | −0.07 | 1.96 | 1.06 |
| 20 | 2.80 | Cu 27% | 1.09 | 0.30 | 0.99 | 0.79 |
| 21 | 2.82 | Cu 29% | 1.38 | 0.61 | 2.02 | 1.34 |
| 22 | 2.88 | In 31% | 0.74 | 0.27 | 1.32 | 0.78 |
| 23 | 2.94 | Sn 27% | 1.68 | −0.57 | 1.82 | 0.98 |
| 24 | 2.96 | Sn 30% | 1.07 | 0.35 | 0.95 | 0.79 |
| 25 | 3.01 | Sn 25% | 0.82 | 0.08 | 1.68 | 0.86 |
| 26 | 3.04 | Cu 35% | 2.45 | 0.52 | 2.10 | 1.69 |
| 27 | 3.06 | Sn 33% | 1.43 | −0.13 | 0.94 | 0.75 |
| 28 | 3.10 | Sn 25% | 1.17 | 0.46 | 1.59 | 1.07 |
| 29 | 3.11 | Cu 29% | 1.69 | 0.46 | 2.67 | 1.61 |
| 30 | 3.16 | Cu 34% | 1.09 | 0.01 | 1.93 | 1.01 |
| 31 | 3.20 | Sn 29% | 0.76 | 0.15 | 1.70 | 0.87 |
| 32 | 3.25 | Na 27% | 1.39 | 0.96 | 1.82 | 1.39 |
| 33 | 3.29 | Sn 32% | 0.72 | 0.73 | 0.68 | 0.71 |
| 34 | 3.33 | Na 29% | 1.40 | 0.98 | 1.86 | 1.41 |
| 35 | 3.41 | Cu 47% | 3.00 | −0.27 | 2.78 | 1.83 |
| 36 | 3.52 | In 32% | 0.98 | 0.27 | 0.68 | 0.64 |
| 37 | 3.58 | Cu 26% | 0.91 | 0.30 | 1.82 | 1.01 |
| 38 | 3.63 | Cu 31% | 1.43 | −0.10 | 1.00 | 0.78 |
| 39 | 3.68 | Cu 37% | 1.47 | −0.15 | 1.51 | 0.94 |
| 40 | 3.71 | Cu 30% | 1.44 | 0.78 | 1.30 | 1.17 |
| 41 | 3.74 | Cu 51% | 1.34 | 1.80 | 2.51 | 1.88 |
| 42 | 3.82 | Na 32% | 2.28 | 0.85 | 2.51 | 1.88 |
| 43 | 3.94 | Cu 34% | 1.24 | 0.90 | 0.82 | 0.99 |
| 44 | 4.00 | Sn 31% | 1.45 | 0.87 | 1.28 | 1.20 |
| 45 | 4.06 | Cu 30% | 1.16 | 1.04 | 1.15 | 1.12 |
| 46 | 4.08 | In 38% | 0.88 | 0.87 | 0.92 | 0.89 |
| 47 | 4.22 | Sn 33% | 0.72 | 0.67 | 1.32 | 0.90 |
| 48 | 4.28 | Sn 24% | 2.00 | 1.22 | 1.14 | 1.45 |
| 49 | 4.29 | Na 55% | 2.00 | 1.22 | 1.14 | 1.45 |
| 50 | 4.35 | Cu 30% | 1.36 | 0.61 | 0.92 | 0.96 |
| 51 | 4.40 | Na 40% | 1.46 | 1.54 | 0.73 | 1.24 |
| 52 | 4.45 | Sn 26% | 0.89 | 0.68 | 0.73 | 0.77 |
| 53 | 4.52 | In 27% | 2.98 | −0.79 | 2.05 | 1.41 |
| 54 | 4.58 | In 25% | 1.42 | 0.94 | 1.20 | 1.19 |
| 55 | 4.66 | Cu 25% | 2.50 | −0.07 | 1.57 | 1.34 |
| 56 | 4.72 | Cu 29% | 2.48 | −0.07 | 1.22 | 1.21 |
| 57 | 4.75 | Sn 42% | 1.00 | 1.00 | 0.80 | 0.93 |
| 58 | 4.90 | Na 45% | 1.78 | 2.17 | 1.33 | 1.76 |
| 59 | 4.98 | Cu 35% | 1.65 | 0.32 | 1.93 | 1.30 |
| 60 | 5.17 | Sn 39% | 1.00 | 1.10 | 1.03 | 1.04 |
| 61 | 5.25 | Sn 45% | 1.15 | 1.37 | 0.73 | 1.08 |
| 62 | 5.38 | S 27% | 0.93 | 1.03 | 0.54 | 0.84 |
| 63 | 5.50 | Cu 22% | 1.84 | 1.39 | 1.26 | 1.50 |
| 64 | 5.52 | Na 34% | 1.88 | 1.73 | 1.22 | 1.61 |
| 65 | 5.58 | Cu 30% | 2.00 | 0.68 | 1.25 | 1.31 |
| 66 | 5.67 | Sn 63% | 0.35 | 0.52 | 0.70 | 0.52 |
| 67 | 5.80 | S 23% | 0.77 | 1.03 | 0.40 | 0.73 |
| 68 | 5.84 | S 32% | 1.11 | 0.82 | 1.36 | 1.10 |
| 69 | 5.91 | S 27% | 1.74 | 0.74 | 0.89 | 1.12 |
| 70 | 5.95 | S 20% | 0.92 | 0.80 | 0.48 | 0.73 |
| 71 | 6.08 | Na 38% | 1.51 | 1.86 | 1.20 | 1.52 |
| 72 | 6.12 | Sn 22% | 1.26 | 0.63 | 0.71 | 0.86 |
| 73 | 6.21 | Na 25% | 1.23 | 1.17 | 0.40 | 0.93 |
| 74 | 6.33 | Na 52% | 1.96 | 1.61 | 1.17 | 1.58 |
| 75 | 6.38 | Na 36% | 1.20 | 1.60 | 0.81 | 1.20 |
| 76 | 6.43 | Cu 24% | 0.92 | 0.97 | 0.42 | 0.77 |
| 77 | 6.58 | S 29% | 1.42 | 0.61 | 0.46 | 0.83 |
| 78 | 6.61 | Na 38% | 1.57 | 0.81 | 0.62 | 1.00 |
| 79 | 6.70 | S 33% | 1.52 | 1.05 | 0.71 | 1.09 |
| 80 | 6.72 | O 31% | 1.40 | 0.92 | 0.57 | 0.96 |
| 81 | 6.78 | O 26% | 1.41 | 0.66 | 0.55 | 0.88 |
| 82 | 6.84 | O 34% | 0.92 | 0.97 | 0.39 | 0.76 |
| 83 | 6.89 | S 37% | 1.37 | 1.35 | −0.18 | 0.85 |
| 84 | 7.09 | O 26% | 1.00 | 0.76 | 0.62 | 0.79 |
| 85 | 7.19 | O 32% | 0.56 | 0.88 | 0.81 | 0.75 |
| 86 | 7.44 | S 32% | 0.85 | 1.23 | 0.68 | 0.92 |
| 87 | 7.50 | Sn 33% | 0.78 | 1.03 | 0.46 | 0.76 |
| 88 | 7.59 | Sn 40% | 0.64 | 1.21 | 0.68 | 0.84 |
| 89 | 7.64 | S 38% | 0.80 | 1.32 | 0.63 | 0.92 |
| 90 | 7.78 | Sn 56% | 0.49 | 0.99 | 0.62 | 0.70 |
| 91 | 7.90 | O 50% | 0.64 | 1.10 | 0.61 | 0.78 |
| 92 | 7.92 | O 57% | 0.69 | 1.20 | 0.63 | 0.84 |
| 93 | 8.03 | O 38% | 0.57 | 1.19 | 0.65 | 0.80 |
| 94 | 8.18 | O 53% | 0.39 | 0.58 | 0.45 | 0.47 |
| 95 | 8.23 | O 59% | 0.48 | 0.88 | 0.55 | 0.63 |
| 96 | 8.33 | O 47% | 0.37 | 0.70 | 0.53 | 0.53 |
| 97 | 8.46 | S 35% | 0.91 | 0.86 | 0.76 | 0.84 |
| 98 | 8.60 | S 36% | 1.15 | 0.90 | 0.96 | 1.00 |
| 99 | 8.70 | Li 44% | 0.71 | 0.37 | 0.61 | 0.56 |
| 100 | 8.86 | Li 32% | 0.82 | 0.87 | 0.80 | 0.83 |
| 101 | 9.00 | O 54% | 0.41 | 0.60 | 0.46 | 0.49 |
| 102 | 9.24 | S 62% | 1.14 | 0.38 | 0.05 | 0.52 |
| 103 | 9.38 | O 63% | 0.90 | 0.70 | 0.56 | 0.72 |
| 104 | 9.63 | O 44% | 1.08 | 0.79 | 0.84 | 0.90 |
| 105 | 9.72 | O 44% | 1.04 | 0.67 | 0.71 | 0.81 |
| 106 | 9.74 | O 60% | 0.75 | 0.66 | 0.61 | 0.67 |
| 107 | 9.88 | O 57% | 0.99 | 1.54 | 1.19 | 1.24 |
| 108 | 9.91 | O 56% | 1.06 | 1.18 | 0.79 | 1.01 |
| 109 | 9.95 | O 48% | 0.92 | 0.90 | 0.53 | 0.78 |
| 110 | 10.10 | O 52% | 0.84 | 1.11 | 0.93 | 0.96 |
| 111 | 10.29 | O 57% | 1.09 | 1.69 | 1.62 | 1.47 |
| 112 | 10.34 | O 72% | 1.06 | 0.98 | 0.71 | 0.92 |
| 113 | 10.56 | O 76% | 0.74 | 0.74 | 0.62 | 0.70 |
| 114 | 10.76 | O 44% | 0.92 | 1.15 | 0.98 | 1.01 |
| 115 | 10.94 | O 71% | 0.61 | 0.62 | 0.50 | 0.58 |
| 116 | 11.35 | O 78% | 0.31 | 0.60 | 0.41 | 0.44 |
| 117 | 11.48 | Li 58% | 1.20 | 1.59 | 2.85 | 1.88 |
| 118 | 11.79 | O 73% | 0.67 | 0.77 | 1.25 | 0.90 |
| 119 | 11.95 | O 62% | 0.74 | 0.98 | 1.60 | 1.11 |
| 120 | 11.99 | O 84% | 0.52 | 0.76 | 0.80 | 0.69 |
| 121 | 12.63 | O 82% | 0.40 | 0.83 | 1.02 | 0.75 |
| 122 | 12.67 | O 87% | 0.58 | 1.04 | 1.29 | 0.97 |
| 123 | 12.88 | O 70% | 0.74 | 1.02 | 1.11 | 0.96 |
| 124 | 12.92 | O 78% | 0.64 | 1.23 | 1.04 | 0.97 |
| 125 | 13.11 | O 66% | 0.82 | 1.34 | 2.14 | 1.43 |
| 126 | 13.21 | O 78% | 0.50 | 1.27 | 1.45 | 1.08 |
| 127 | 13.37 | Li 50% | 1.15 | 1.79 | 2.63 | 1.86 |
| 128 | 13.43 | O 73% | 0.67 | 1.09 | 1.54 | 1.10 |
| 129 | 13.48 | O 69% | 1.04 | 1.25 | 1.42 | 1.24 |
| 130 | 13.60 | O 71% | 0.94 | 1.31 | 1.41 | 1.22 |
| 131 | 13.69 | O 62% | 0.81 | 1.65 | 2.06 | 1.51 |
| 132 | 13.80 | O 72% | 0.68 | 1.17 | 1.44 | 1.10 |
| 133 | 13.93 | O 71% | 1.08 | 1.58 | 1.54 | 1.40 |
| 134 | 13.97 | Li 57% | 0.77 | 1.87 | 2.53 | 1.73 |
| 135 | 14.06 | O 64% | 0.57 | 1.23 | 1.56 | 1.12 |
| 136 | 14.14 | O 68% | 0.80 | 1.23 | 1.31 | 1.11 |
| 137 | 14.26 | O 68% | 0.38 | 1.27 | 1.34 | 1.00 |
| 138 | 14.36 | O 64% | 0.81 | 1.24 | 1.37 | 1.14 |
| 139 | 14.43 | O 62% | 0.54 | 1.60 | 1.38 | 1.18 |
| 140 | 14.45 | O 61% | 0.54 | 1.27 | 1.50 | 1.10 |
| 141 | 14.62 | O 77% | 0.48 | 0.98 | 1.49 | 0.98 |
| 142 | 14.68 | O 76% | 0.74 | 1.15 | 1.52 | 1.13 |
| 143 | 14.78 | O 54% | 0.70 | 1.74 | 1.57 | 1.34 |
| 144 | 15.08 | O 74% | 0.65 | 1.42 | 1.74 | 1.27 |
| 145 | 15.33 | O 72% | 0.60 | 1.46 | 1.35 | 1.14 |
| 146 | 15.37 | O 82% | 0.79 | 1.61 | 1.31 | 1.24 |
| 147 | 15.42 | O 80% | 0.56 | 1.27 | 1.20 | 1.01 |
| 148 | 15.63 | O 85% | 0.73 | 1.31 | 1.33 | 1.13 |
| 149 | 15.69 | O 78% | 0.73 | 1.47 | 1.75 | 1.32 |
| 150 | 15.73 | O 89% | 0.51 | 1.21 | 1.30 | 1.01 |
| 151 | 15.81 | O 87% | 0.33 | 0.98 | 1.22 | 0.84 |
| 152 | 15.91 | O 78% | 0.66 | 1.48 | 1.44 | 1.19 |
| 153 | 16.02 | O 82% | 0.58 | 1.50 | 1.41 | 1.16 |
| 154 | 16.11 | O 81% | 0.70 | 1.45 | 1.18 | 1.11 |
| 155 | 16.28 | O 74% | 0.61 | 1.51 | 1.58 | 1.23 |
| 156 | 16.43 | O 90% | 0.52 | 1.11 | 0.99 | 0.87 |
| 157 | 16.55 | O 74% | 0.57 | 1.47 | 1.89 | 1.31 |
| 158 | 16.67 | O 88% | 0.47 | 1.22 | 1.02 | 0.90 |
| 159 | 16.80 | O 86% | 0.46 | 1.22 | 1.13 | 0.94 |
| 160 | 16.85 | O 83% | 0.57 | 1.21 | 1.42 | 1.07 |
| 161 | 17.06 | O 90% | 0.52 | 0.94 | 1.01 | 0.83 |
| 162 | 17.27 | O 76% | 0.44 | 1.11 | 1.60 | 1.05 |
| 163 | 17.30 | O 91% | 0.48 | 0.84 | 0.90 | 0.74 |
| 164 | 17.37 | O 84% | 0.54 | 1.04 | 1.42 | 1.00 |
| 165 | 17.67 | O 91% | 0.45 | 0.99 | 0.98 | 0.81 |
| 166 | 17.83 | O 89% | 0.61 | 0.59 | 1.09 | 0.76 |
| 167 | 18.35 | O 91% | 0.39 | 1.17 | 0.86 | 0.81 |
| 168 | 18.44 | O 90% | 0.42 | 1.08 | 0.83 | 0.78 |
| 169 | 18.56 | O 91% | 0.51 | 1.08 | 0.92 | 0.84 |
| 170 | 18.60 | O 95% | 0.38 | 0.86 | 0.82 | 0.69 |
| 171 | 19.01 | O 94% | 0.46 | 0.77 | 1.00 | 0.74 |
| 172 | 19.20 | O 90% | 0.44 | 0.85 | 0.92 | 0.73 |
| 173 | 19.23 | O 91% | 0.56 | 0.95 | 0.94 | 0.82 |
| 174 | 19.36 | O 91% | 0.43 | 1.00 | 0.93 | 0.79 |
| 175 | 19.53 | O 93% | 0.32 | 0.76 | 0.83 | 0.64 |
| 176 | 19.75 | O 86% | 0.50 | 1.00 | 1.08 | 0.86 |
| 177 | 19.87 | O 93% | 0.33 | 0.74 | 1.04 | 0.70 |
| 178 | 20.12 | O 94% | 0.39 | 0.87 | 0.83 | 0.70 |
| 179 | 20.29 | O 88% | 0.39 | 1.07 | 0.83 | 0.76 |
| 180 | 20.50 | O 85% | 0.35 | 0.78 | 1.17 | 0.77 |

Over the whole mesh, with the branches numbered by frequency at each wave vector:

| Branch | Range (THz) | Mean γ | Its standard deviation | Heat capacity at 300 K (k) | Mostly |
| --- | --- | --- | --- | --- | --- |
| 1 | 0.25 to 1.18 | 0.64 | 0.44 | 0.998 | Ag 36% |
| 2 | 0.34 to 1.29 | 0.52 | 0.51 | 0.998 | Ag 35% |
| 3 | 0.61 to 1.38 | 0.42 | 0.73 | 0.997 | Ag 38% |
| 4 | 1.19 to 1.46 | 0.55 | 0.51 | 0.996 | Ag 43% |
| 5 | 1.33 to 1.54 | 0.51 | 0.51 | 0.995 | Ag 44% |
| 6 | 1.42 to 1.63 | 0.32 | 0.64 | 0.995 | Ag 41% |
| 7 | 1.53 to 1.71 | 0.40 | 0.46 | 0.994 | Ag 44% |
| 8 | 1.61 to 1.88 | 0.46 | 0.45 | 0.994 | Ag 43% |
| 9 | 1.67 to 1.98 | 0.34 | 0.47 | 0.993 | Ag 37% |
| 10 | 1.80 to 2.03 | 0.53 | 0.31 | 0.992 | Ag 35% |
| 11 | 1.88 to 2.12 | 0.79 | 0.27 | 0.991 | Ag 39% |
| 12 | 1.99 to 2.20 | 0.88 | 0.30 | 0.991 | Ag 35% |
| 13 | 2.08 to 2.31 | 0.76 | 0.25 | 0.990 | Ag 27% |
| 14 | 2.21 to 2.34 | 0.80 | 0.26 | 0.989 | Ag 25% |
| 15 | 2.29 to 2.42 | 0.87 | 0.23 | 0.988 | Ag 23% |
| 16 | 2.35 to 2.48 | 0.73 | 0.26 | 0.988 | Cu 21% |
| 17 | 2.42 to 2.54 | 0.75 | 0.27 | 0.987 | Ag 22% |
| 18 | 2.48 to 2.61 | 0.87 | 0.24 | 0.986 | Ag 22% |
| 19 | 2.55 to 2.67 | 0.87 | 0.28 | 0.986 | Ag 21% |
| 20 | 2.61 to 2.77 | 0.90 | 0.33 | 0.985 | Cu 21% |
| 21 | 2.66 to 2.83 | 0.79 | 0.27 | 0.984 | Sn 21% |
| 22 | 2.72 to 2.88 | 0.74 | 0.27 | 0.983 | In 22% |
| 23 | 2.80 to 2.95 | 0.81 | 0.28 | 0.983 | In 22% |
| 24 | 2.85 to 2.99 | 0.87 | 0.26 | 0.982 | Sn 21% |
| 25 | 2.91 to 3.03 | 0.96 | 0.32 | 0.981 | Cu 27% |
| 26 | 2.98 to 3.06 | 1.50 | 0.51 | 0.981 | Na 26% |
| 27 | 3.04 to 3.10 | 1.27 | 0.46 | 0.980 | Cu 28% |
| 28 | 3.07 to 3.15 | 1.15 | 0.35 | 0.980 | Cu 30% |
| 29 | 3.11 to 3.20 | 1.16 | 0.32 | 0.979 | Cu 32% |
| 30 | 3.15 to 3.24 | 1.32 | 0.32 | 0.979 | Cu 27% |
| 31 | 3.19 to 3.29 | 1.32 | 0.30 | 0.978 | Cu 27% |
| 32 | 3.23 to 3.33 | 1.23 | 0.32 | 0.977 | Cu 26% |
| 33 | 3.29 to 3.39 | 1.15 | 0.26 | 0.977 | Cu 26% |
| 34 | 3.34 to 3.45 | 1.11 | 0.23 | 0.976 | Cu 26% |
| 35 | 3.39 to 3.52 | 1.11 | 0.25 | 0.975 | Cu 28% |
| 36 | 3.45 to 3.58 | 1.16 | 0.28 | 0.974 | Cu 29% |
| 37 | 3.52 to 3.62 | 1.06 | 0.25 | 0.973 | Cu 28% |
| 38 | 3.57 to 3.71 | 1.16 | 0.26 | 0.972 | Cu 31% |
| 39 | 3.63 to 3.74 | 1.21 | 0.19 | 0.972 | Cu 29% |
| 40 | 3.69 to 3.81 | 1.19 | 0.23 | 0.971 | Cu 28% |
| 41 | 3.74 to 3.85 | 1.22 | 0.22 | 0.970 | Cu 26% |
| 42 | 3.77 to 3.90 | 1.18 | 0.25 | 0.969 | Cu 25% |
| 43 | 3.86 to 3.96 | 1.17 | 0.21 | 0.968 | Cu 25% |
| 44 | 3.90 to 4.03 | 1.12 | 0.15 | 0.967 | Sn 24% |
| 45 | 3.95 to 4.10 | 1.07 | 0.18 | 0.966 | Sn 26% |
| 46 | 3.99 to 4.14 | 1.00 | 0.16 | 0.966 | Sn 25% |
| 47 | 4.06 to 4.21 | 0.92 | 0.14 | 0.964 | Sn 28% |
| 48 | 4.10 to 4.31 | 1.02 | 0.20 | 0.963 | Sn 26% |
| 49 | 4.16 to 4.35 | 1.03 | 0.19 | 0.962 | Sn 26% |
| 50 | 4.23 to 4.41 | 1.10 | 0.22 | 0.961 | Sn 26% |
| 51 | 4.31 to 4.45 | 1.08 | 0.20 | 0.960 | Sn 25% |
| 52 | 4.34 to 4.52 | 0.98 | 0.15 | 0.959 | Sn 30% |
| 53 | 4.45 to 4.60 | 1.05 | 0.19 | 0.958 | Sn 29% |
| 54 | 4.50 to 4.68 | 1.11 | 0.16 | 0.956 | Sn 24% |
| 55 | 4.56 to 4.74 | 1.04 | 0.13 | 0.955 | Sn 24% |
| 56 | 4.66 to 4.81 | 1.10 | 0.15 | 0.954 | Sn 23% |
| 57 | 4.73 to 4.89 | 1.21 | 0.24 | 0.952 | Cu 23% |
| 58 | 4.79 to 4.95 | 1.29 | 0.33 | 0.950 | Sn 26% |
| 59 | 4.90 to 5.04 | 1.37 | 0.20 | 0.949 | Cu 29% |
| 60 | 4.98 to 5.21 | 1.27 | 0.18 | 0.946 | Sn 31% |
| 61 | 5.07 to 5.37 | 0.91 | 0.34 | 0.944 | Sn 41% |
| 62 | 5.28 to 5.43 | 1.45 | 0.31 | 0.941 | Na 28% |
| 63 | 5.39 to 5.48 | 1.26 | 0.20 | 0.939 | Na 21% |
| 64 | 5.44 to 5.55 | 1.38 | 0.27 | 0.938 | Cu 27% |
| 65 | 5.47 to 5.63 | 1.13 | 0.19 | 0.937 | S 24% |
| 66 | 5.55 to 5.81 | 0.82 | 0.16 | 0.934 | Sn 22% |
| 67 | 5.67 to 5.88 | 0.88 | 0.16 | 0.932 | S 22% |
| 68 | 5.77 to 6.00 | 1.00 | 0.11 | 0.930 | S 27% |
| 69 | 5.85 to 6.04 | 0.98 | 0.12 | 0.928 | S 23% |
| 70 | 5.94 to 6.14 | 0.97 | 0.12 | 0.926 | Sn 20% |
| 71 | 6.01 to 6.20 | 1.00 | 0.16 | 0.924 | Na 21% |
| 72 | 6.12 to 6.26 | 1.07 | 0.16 | 0.922 | Na 33% |
| 73 | 6.19 to 6.33 | 1.11 | 0.15 | 0.920 | Na 34% |
| 74 | 6.30 to 6.38 | 1.13 | 0.20 | 0.919 | Na 34% |
| 75 | 6.37 to 6.46 | 0.82 | 0.15 | 0.917 | Sn 21% |
| 76 | 6.44 to 6.60 | 0.77 | 0.09 | 0.914 | S 23% |
| 77 | 6.52 to 6.66 | 0.91 | 0.14 | 0.912 | S 23% |
| 78 | 6.61 to 6.71 | 1.03 | 0.16 | 0.911 | Na 26% |
| 79 | 6.67 to 6.78 | 0.98 | 0.17 | 0.909 | Na 26% |
| 80 | 6.73 to 6.86 | 0.90 | 0.10 | 0.907 | O 23% |
| 81 | 6.79 to 6.94 | 0.92 | 0.13 | 0.905 | O 24% |
| 82 | 6.84 to 7.02 | 0.90 | 0.11 | 0.903 | O 25% |
| 83 | 6.89 to 7.14 | 0.81 | 0.09 | 0.901 | O 29% |
| 84 | 7.02 to 7.21 | 0.76 | 0.05 | 0.899 | O 32% |
| 85 | 7.11 to 7.31 | 0.71 | 0.09 | 0.897 | Sn 31% |
| 86 | 7.21 to 7.48 | 0.67 | 0.10 | 0.892 | Sn 43% |
| 87 | 7.33 to 7.54 | 0.68 | 0.13 | 0.890 | Sn 42% |
| 88 | 7.45 to 7.59 | 0.77 | 0.12 | 0.887 | Sn 38% |
| 89 | 7.57 to 7.68 | 0.88 | 0.12 | 0.885 | S 35% |
| 90 | 7.71 to 7.93 | 0.88 | 0.07 | 0.880 | S 36% |
| 91 | 7.82 to 7.96 | 0.91 | 0.07 | 0.877 | O 47% |
| 92 | 7.89 to 8.01 | 0.94 | 0.06 | 0.875 | O 49% |
| 93 | 8.01 to 8.14 | 0.82 | 0.07 | 0.872 | O 49% |
| 94 | 8.11 to 8.29 | 0.71 | 0.10 | 0.868 | O 54% |
| 95 | 8.19 to 8.43 | 0.62 | 0.10 | 0.865 | O 51% |
| 96 | 8.27 to 8.47 | 0.69 | 0.08 | 0.862 | O 46% |
| 97 | 8.40 to 8.56 | 0.78 | 0.13 | 0.860 | O 41% |
| 98 | 8.52 to 8.65 | 0.90 | 0.15 | 0.857 | O 35% |
| 99 | 8.62 to 8.88 | 0.62 | 0.09 | 0.852 | O 37% |
| 100 | 8.76 to 9.01 | 0.71 | 0.06 | 0.848 | Li 31% |
| 101 | 8.88 to 9.17 | 0.59 | 0.14 | 0.844 | O 42% |
| 102 | 9.20 to 9.24 | 0.52 | 0.04 | 0.837 | S 59% |
| 103 | 9.31 to 9.57 | 0.74 | 0.07 | 0.830 | O 53% |
| 104 | 9.45 to 9.66 | 0.72 | 0.10 | 0.827 | O 48% |
| 105 | 9.55 to 9.76 | 0.79 | 0.11 | 0.823 | O 37% |
| 106 | 9.65 to 9.79 | 0.76 | 0.12 | 0.821 | O 35% |
| 107 | 9.76 to 9.89 | 0.99 | 0.25 | 0.817 | O 57% |
| 108 | 9.85 to 9.98 | 1.04 | 0.28 | 0.814 | O 57% |
| 109 | 9.94 to 10.16 | 0.89 | 0.10 | 0.810 | O 67% |
| 110 | 10.03 to 10.25 | 0.86 | 0.06 | 0.807 | O 70% |
| 111 | 10.26 to 10.34 | 1.01 | 0.13 | 0.801 | O 69% |
| 112 | 10.33 to 10.45 | 1.23 | 0.15 | 0.798 | O 61% |
| 113 | 10.55 to 10.75 | 0.87 | 0.12 | 0.790 | O 61% |
| 114 | 10.66 to 10.88 | 0.95 | 0.07 | 0.786 | O 50% |
| 115 | 10.85 to 11.04 | 0.69 | 0.06 | 0.780 | O 68% |
| 116 | 11.25 to 11.42 | 0.47 | 0.07 | 0.766 | O 75% |
| 117 | 11.47 to 11.58 | 1.75 | 0.05 | 0.759 | Li 57% |
| 118 | 11.78 to 11.88 | 0.99 | 0.05 | 0.748 | O 70% |
| 119 | 11.86 to 11.96 | 1.00 | 0.07 | 0.746 | O 72% |
| 120 | 11.97 to 12.08 | 0.86 | 0.05 | 0.741 | O 77% |
| 121 | 12.61 to 12.71 | 0.95 | 0.05 | 0.718 | O 85% |
| 122 | 12.66 to 12.89 | 0.87 | 0.12 | 0.715 | O 75% |
| 123 | 12.86 to 12.98 | 0.87 | 0.09 | 0.709 | O 74% |
| 124 | 12.93 to 13.02 | 1.09 | 0.08 | 0.707 | O 66% |
| 125 | 13.09 to 13.22 | 1.28 | 0.15 | 0.700 | O 78% |
| 126 | 13.21 to 13.29 | 1.22 | 0.13 | 0.697 | O 75% |
| 127 | 13.34 to 13.48 | 1.54 | 0.28 | 0.691 | O 60% |
| 128 | 13.41 to 13.60 | 1.29 | 0.19 | 0.688 | O 65% |
| 129 | 13.50 to 13.66 | 1.28 | 0.12 | 0.685 | O 69% |
| 130 | 13.59 to 13.73 | 1.22 | 0.08 | 0.682 | O 71% |
| 131 | 13.70 to 13.87 | 1.36 | 0.13 | 0.678 | O 66% |
| 132 | 13.77 to 13.93 | 1.28 | 0.15 | 0.674 | O 65% |
| 133 | 13.89 to 14.02 | 1.43 | 0.14 | 0.671 | O 60% |
| 134 | 13.96 to 14.07 | 1.44 | 0.19 | 0.669 | O 57% |
| 135 | 14.02 to 14.17 | 1.23 | 0.11 | 0.665 | O 64% |
| 136 | 14.11 to 14.27 | 1.12 | 0.07 | 0.662 | O 63% |
| 137 | 14.22 to 14.34 | 1.11 | 0.06 | 0.658 | O 60% |
| 138 | 14.29 to 14.45 | 1.10 | 0.06 | 0.656 | O 64% |
| 139 | 14.38 to 14.56 | 1.11 | 0.06 | 0.652 | O 66% |
| 140 | 14.48 to 14.66 | 1.09 | 0.07 | 0.648 | O 69% |
| 141 | 14.60 to 14.75 | 1.09 | 0.07 | 0.645 | O 70% |
| 142 | 14.66 to 14.83 | 1.15 | 0.08 | 0.641 | O 67% |
| 143 | 14.77 to 15.02 | 1.13 | 0.06 | 0.636 | O 73% |
| 144 | 14.92 to 15.13 | 1.17 | 0.06 | 0.631 | O 74% |
| 145 | 15.03 to 15.34 | 1.14 | 0.07 | 0.625 | O 77% |
| 146 | 15.27 to 15.44 | 1.07 | 0.08 | 0.619 | O 84% |
| 147 | 15.37 to 15.58 | 1.09 | 0.12 | 0.615 | O 84% |
| 148 | 15.47 to 15.69 | 1.17 | 0.09 | 0.611 | O 82% |
| 149 | 15.61 to 15.78 | 1.09 | 0.07 | 0.607 | O 84% |
| 150 | 15.73 to 15.86 | 1.14 | 0.07 | 0.603 | O 82% |
| 151 | 15.82 to 15.96 | 1.06 | 0.11 | 0.599 | O 83% |
| 152 | 15.91 to 16.05 | 1.09 | 0.10 | 0.596 | O 82% |
| 153 | 15.99 to 16.21 | 1.08 | 0.10 | 0.591 | O 82% |
| 154 | 16.11 to 16.35 | 1.16 | 0.08 | 0.587 | O 81% |
| 155 | 16.29 to 16.49 | 1.11 | 0.07 | 0.582 | O 80% |
| 156 | 16.43 to 16.56 | 1.07 | 0.11 | 0.577 | O 81% |
| 157 | 16.53 to 16.68 | 1.06 | 0.10 | 0.573 | O 82% |
| 158 | 16.66 to 16.80 | 1.00 | 0.08 | 0.569 | O 83% |
| 159 | 16.75 to 16.90 | 0.97 | 0.07 | 0.565 | O 85% |
| 160 | 16.85 to 17.02 | 1.03 | 0.11 | 0.561 | O 83% |
| 161 | 16.98 to 17.19 | 0.97 | 0.08 | 0.555 | O 84% |
| 162 | 17.12 to 17.48 | 0.92 | 0.05 | 0.548 | O 86% |
| 163 | 17.26 to 17.68 | 0.87 | 0.07 | 0.542 | O 87% |
| 164 | 17.39 to 17.76 | 0.81 | 0.03 | 0.535 | O 89% |
| 165 | 17.68 to 18.03 | 0.80 | 0.02 | 0.527 | O 87% |
| 166 | 17.84 to 18.38 | 0.82 | 0.03 | 0.520 | O 87% |
| 167 | 18.17 to 18.44 | 0.79 | 0.03 | 0.512 | O 90% |
| 168 | 18.37 to 18.52 | 0.79 | 0.02 | 0.507 | O 90% |
| 169 | 18.43 to 18.63 | 0.79 | 0.03 | 0.504 | O 91% |
| 170 | 18.53 to 18.99 | 0.77 | 0.04 | 0.499 | O 91% |
| 171 | 19.01 to 19.16 | 0.73 | 0.03 | 0.485 | O 94% |
| 172 | 19.16 to 19.27 | 0.76 | 0.03 | 0.481 | O 91% |
| 173 | 19.23 to 19.40 | 0.77 | 0.05 | 0.477 | O 91% |
| 174 | 19.34 to 19.46 | 0.74 | 0.05 | 0.474 | O 91% |
| 175 | 19.50 to 19.65 | 0.77 | 0.05 | 0.469 | O 90% |
| 176 | 19.61 to 19.76 | 0.80 | 0.03 | 0.464 | O 89% |
| 177 | 19.85 to 20.09 | 0.71 | 0.02 | 0.454 | O 90% |
| 178 | 20.12 to 20.19 | 0.71 | 0.01 | 0.449 | O 91% |
| 179 | 20.24 to 20.41 | 0.74 | 0.01 | 0.444 | O 89% |
| 180 | 20.34 to 20.54 | 0.78 | 0.01 | 0.439 | O 86% |

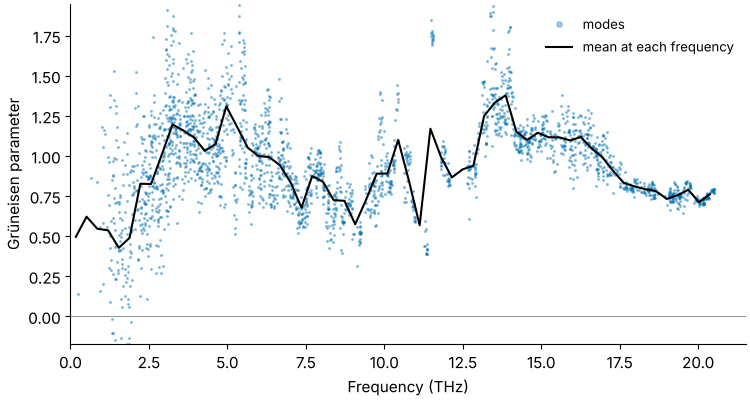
The volume Grüneisen parameters of 2,500 modes of S7 picked at random from the mesh, of which 22 lie outside the plot. A positive one softens as the crystal swells. Modes with a negative one hold 1.1% of the heat capacity at 300 K.

#### Expansion to first order

Warming at a fixed cell builds up a thermal pressure, positive in compression, whose slope with temperature is Σ c·γᵢ/V over the modes, where c is a mode's heat capacity. Letting the cell yield turns that into α = S·Σ c·γ/V. At 300 K, Cv = 2.4358 k per atom and V = 14.035 Å³ per atom, so Cv/V = 2.3960 MPa/K.

| Direction | γ, weighted by heat capacity | Thermal pressure's slope (MPa/K) | α (10⁻⁶/K) |
| --- | --- | --- | --- |
| xx | 0.933 | 2.234 | 17.16 |
| yy | 0.866 | 2.075 | 4.25 |
| zz | 1.078 | 2.583 | 10.03 |
| yz | −0.125 | −0.300 | −3.82 |
| xz | 0.004 | 0.010 | 1.76 |
| xy | −0.040 | −0.095 | −1.69 |

The first three add up to a volume coefficient of 31.4×10⁻⁶/K, and the shears are engineering strains. The tensor's principal values are 3.7, 10.4, 17.4×10⁻⁶/K. Zero-point motion alone swells the static cell by 0.80% in volume. The heat capacity at constant pressure adds T·V·α·C·α, which is 0.0227 k per atom at 300 K.

| T (K) | γ = αBV/Cv | α along a (10⁻⁶/K) | along b | along c | α volume | Volume over the static one (%) | Cp (J/(K mol of atoms)) |
| --- | --- | --- | --- | --- | --- | --- | --- |
| 30 | 0.827 | 2.49 | −0.70 | 1.46 | 2.68 | 0.802 | 1.959 |
| 40 | 0.892 | 4.05 | −0.76 | 2.36 | 4.83 | 0.806 | 3.270 |
| 50 | 0.930 | 5.57 | −0.63 | 3.13 | 7.04 | 0.812 | 4.575 |
| 75 | 0.962 | 8.74 | 0.11 | 4.44 | 11.95 | 0.836 | 7.512 |
| 100 | 0.965 | 11.04 | 1.05 | 5.35 | 15.92 | 0.871 | 9.980 |
| 125 | 0.961 | 12.70 | 2.00 | 6.16 | 19.22 | 0.915 | 12.101 |
| 150 | 0.957 | 13.92 | 2.91 | 6.94 | 22.01 | 0.967 | 13.939 |
| 200 | 0.948 | 15.55 | 4.45 | 8.28 | 26.35 | 1.088 | 16.864 |
| 250 | 0.942 | 16.53 | 5.58 | 9.30 | 29.36 | 1.228 | 18.956 |
| 300 | 0.937 | 17.16 | 6.40 | 10.03 | 31.44 | 1.380 | 20.441 |
| 350 | 0.934 | 17.58 | 6.98 | 10.56 | 32.91 | 1.541 | 21.510 |
| 400 | 0.932 | 17.87 | 7.41 | 10.95 | 33.96 | 1.709 | 22.297 |
| 450 | 0.930 | 18.08 | 7.72 | 11.24 | 34.74 | 1.881 | 22.893 |
| 500 | 0.929 | 18.23 | 7.96 | 11.45 | 35.32 | 2.056 | 23.354 |
| 600 | 0.927 | 18.44 | 8.29 | 11.76 | 36.12 | 2.413 | 24.020 |
| 700 | 0.926 | 18.57 | 8.49 | 11.95 | 36.63 | 2.777 | 24.477 |
| 800 | 0.925 | 18.66 | 8.63 | 12.07 | 36.96 | 3.145 | 24.814 |
| 900 | 0.925 | 18.72 | 8.73 | 12.16 | 37.20 | 3.516 | 25.079 |
| 1000 | 0.925 | 18.76 | 8.80 | 12.23 | 37.37 | 3.889 | 25.297 |

Under 30 K the mesh is too coarse for the few modes that count.

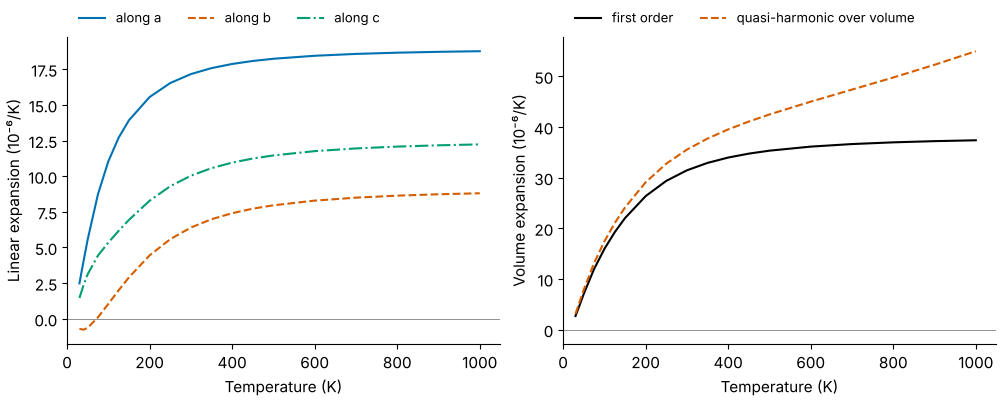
The coefficients of thermal expansion of S7, along the conventional cell's axes to first order (left) and of its volume (right). The quasi-harmonic curve ends where its least free energy leaves the volumes in the fit, or at 1,000 K.

#### The quasi-harmonic approximation over volume

At each of these volumes the cell's shape and the atoms were relaxed in the static potential, and the phonons were calculated again. Energies are in meV per atom, the static one being measured from the static minimum.

| Change (%) | Volume (Å³/atom) | Static energy | Static pressure (GPa) | Lowest mode (THz) | Mean (THz) | Phonons' free energy at 0 K | 300 K | 600 K | 900 K | In the fit |
| --- | --- | --- | --- | --- | --- | --- | --- | --- | --- | --- |
| −3.5 | 13.544 | 4.09 | 2.759 | 0.25 | 9.415 | 58.41 | 22.88 | −76.02 | −212.50 | yes |
| −2.0 | 13.755 | 1.29 | 1.511 | 0.25 | 9.290 | 57.63 | 21.61 | −78.21 | −215.68 | yes |
| −1.0 | 13.895 | 0.32 | 0.731 | 0.25 | 9.207 | 57.11 | 20.74 | −79.71 | −217.87 | yes |
| 0.0 | 14.035 | 0.00 | 0.000 | 0.25 | 9.126 | 56.62 | 19.90 | −81.18 | −220.01 | yes |
| 1.0 | 14.176 | 0.31 | −0.698 | 0.25 | 9.045 | 56.11 | 19.00 | −82.77 | −222.32 | yes |
| 2.0 | 14.316 | 1.21 | −1.345 | 0.25 | 8.963 | 55.60 | 18.07 | −84.41 | −224.72 | yes |
| 3.5 | 14.527 | 3.58 | −2.248 | 0.24 | 8.847 | 54.88 | 16.79 | −86.68 | −228.03 | yes |
| 5.0 | 14.737 | 7.08 | −3.076 | 0.24 | 8.736 | 54.19 | 15.48 | −89.00 | −231.43 | yes |
| 7.0 | 15.018 | 13.36 | −4.063 | 0.23 | 8.592 | 53.30 | 13.73 | −92.15 | −236.05 | yes |
| 9.5 | 15.369 | 23.38 | −5.010 | 0.22 | 8.435 | 52.33 | 11.43 | −96.40 | −242.31 | yes |

The static energy is fitted by a third-order Birch–Murnaghan curve, which gives the calculated pressures within 0.10 GPa, and the phonons' free energy by a parabola, which misses it at 300 K by at most 0.052 meV per atom. Their sum F is least at the equilibrium volume. There B = V·∂²F/∂V², α = (∂s/∂V)/B with s the entropy, and Cp = Cv + T·V·B·α².

| T (K) | Volume (Å³/atom) | B (GPa) | α volume (10⁻⁶/K) | The same to first order | Cp (J/(K mol of atoms)) |
| --- | --- | --- | --- | --- | --- |
| 0 | 14.1481 | 69.7 | 0.0 | 0.0 | 0.000 |
| 50 | 14.1499 | 69.5 | 7.9 | 7.0 | 4.634 |
| 75 | 14.1536 | 69.2 | 13.1 | 12.0 | 7.585 |
| 100 | 14.1590 | 68.9 | 17.4 | 15.9 | 10.063 |
| 125 | 14.1659 | 68.5 | 21.0 | 19.2 | 12.194 |
| 150 | 14.1741 | 68.2 | 24.1 | 22.0 | 14.040 |
| 200 | 14.1928 | 67.4 | 29.1 | 26.3 | 16.974 |
| 250 | 14.2151 | 66.5 | 32.8 | 29.4 | 19.070 |
| 300 | 14.2393 | 65.6 | 35.5 | 31.4 | 20.558 |
| 350 | 14.2653 | 64.8 | 37.7 | 32.9 | 21.632 |
| 400 | 14.2931 | 63.8 | 39.5 | 34.0 | 22.427 |
| 450 | 14.3219 | 62.9 | 41.1 | 34.7 | 23.033 |
| 500 | 14.3520 | 62.0 | 42.5 | 35.3 | 23.509 |
| 600 | 14.4149 | 60.1 | 45.0 | 36.1 | 24.215 |
| 700 | 14.4815 | 58.1 | 47.4 | 36.6 | 24.728 |
| 800 | 14.5518 | 56.1 | 49.8 | 37.0 | 25.140 |
| 900 | 14.6266 | 54.1 | 52.3 | 37.2 | 25.500 |
| 1000 | 14.7050 | 52.0 | 54.9 | 37.4 | 25.837 |

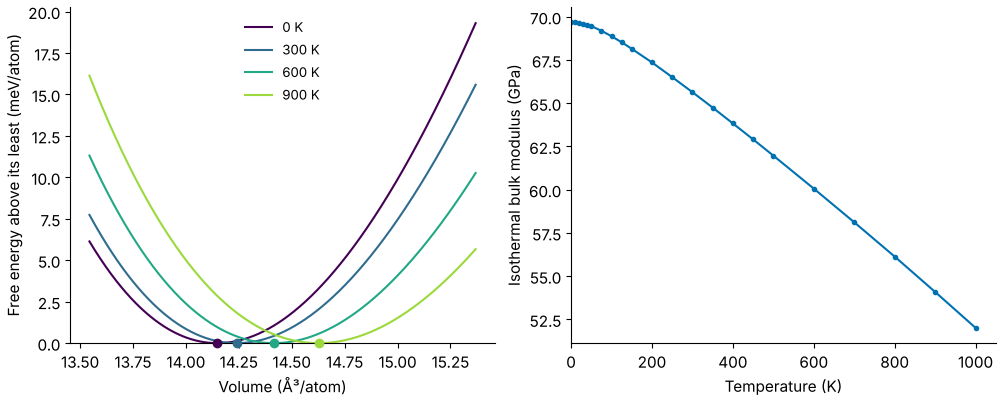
The fitted quasi-harmonic free energy of S7 against volume, each curve measured from its own lowest value, with a dot on each minimum that lies inside the range (left). The bulk modulus is the curvature at the minimum (right).

#### Error bars

The first-order calculation was repeated with a supercell of 1200 atoms, a mesh of 6×6×4 and strains of ±1.0%. Its lowest mode is 0.30 THz. At 300 K the two runs give the following.

| Run | α along a (10⁻⁶/K) | along b | along c | α volume | γ = αBV/Cv | Static B (GPa) | Cp (J/(K mol of atoms)) | Entropy (J/(K mol of atoms)) |
| --- | --- | --- | --- | --- | --- | --- | --- | --- |
| Main | 17.16 | 6.40 | 10.03 | 31.44 | 0.94 | 71.44 | 20.44 | 24.14 |
| Repeated | 16.95 | 7.03 | 10.01 | 31.75 | 0.94 | 71.32 | 20.44 | 24.14 |

The fit over volume was repeated without an outer volume.

| Fit | B (GPa) | α volume (10⁻⁶/K) |
| --- | --- | --- |
| All volumes | 65.64 | 35.53 |
| Without the smallest | 65.92 | 35.35 |
| Without the largest | 65.91 | 35.28 |

| Value | Source | Arithmetic | Change |
| --- | --- | --- | --- |
| Volume expansion, first order (10⁻⁶/K) | supercell, mesh and strain | 31.75 − 31.44 | 0.31 |
| Volume expansion, first order (10⁻⁶/K) | the two theories | 35.53 − 31.44 | 4.09 |
| Volume expansion, quasi-harmonic over volume (10⁻⁶/K) | the two theories | 31.44 − 35.53 | −4.09 |
| Volume expansion, quasi-harmonic over volume (10⁻⁶/K) | the fit's range | 35.28 − 35.53 | −0.25 |
| Grüneisen parameter, αBV/Cv | supercell, mesh and strain | 0.94 − 0.94 | 0.00 |
| Grüneisen parameter, αBV/Cv | the two theories | 4.09 × 0.0298, which is BV/Cv in 10⁶ K | 0.12 |
| Cp (J/(K mol of atoms)) | supercell, mesh and strain | 20.44 − 20.44 | 0.00 |
| Cp (J/(K mol of atoms)) | the expansion's bar | 2 × 4.10/31.44 × 0.19, which is Cp − Cv | 0.05 |
| Vibrational entropy (J/(K mol of atoms)) | supercell, mesh and strain | 24.14 − 24.14 | 0.00 |
| Static bulk modulus (GPa) | supercell, mesh and strain | 71.32 − 71.44 | −0.12 |
| Bulk modulus, quasi-harmonic over volume (GPa) | the fit's range | 65.92 − 65.64 | 0.28 |

A value's bar is the root of the sum of the squares of its changes, and at least one in the last place that is printed.

### The polymorph's values

| At 300 K | Value | Error bar | The bar covers |
| --- | --- | --- | --- |
| Volume expansion, first order (10⁻⁶/K) | 31.4 | ±4.1 | supercell, mesh and strain; the two theories |
| Volume expansion, quasi-harmonic over volume (10⁻⁶/K) | 35.5 | ±4.1 | the two theories; the fit's range |
| Grüneisen parameter, αBV/Cv | 0.94 | ±0.12 | supercell, mesh and strain; the two theories |
| Cp (J/(K mol of atoms)) | 20.44 | ±0.05 | supercell, mesh and strain; the expansion's bar |
| Vibrational entropy (J/(K mol of atoms)) | 24.14 | ±0.01 | supercell, mesh and strain |
| Static bulk modulus (GPa) | 71.4 | ±0.1 | supercell, mesh and strain |
| Bulk modulus, quasi-harmonic over volume (GPa) | 65.6 | ±0.3 | the fit's range |
| Cp (J/(g K)) | 0.428 | ±0.001 | supercell, mesh and strain; the expansion's bar |
| Debye temperature of the hot limit, from the mean square frequency (K) | 664 | not calculated | nothing |

The linear expansion of S7 at 300 K, to first order and in 10⁻⁶/K, is:

| Run | Along a | Along b | Along c | Least principal value | Middle | Greatest |
| --- | --- | --- | --- | --- | --- | --- |
| Main | 17.2 | 6.4 | 10.0 | 3.7 | 10.4 | 17.4 |
| Repeated with other settings | 16.9 | 7.0 | 10.0 | 4.4 | 10.3 | 17.0 |

As a test, six supercells were drawn from the harmonic phonons' own distribution of displacements, with zero-point motion. This is the rms force that the harmonic constants miss in them, as a share of the whole, at the first of 100, 300 and 600 K where it passes 40%. The test's supercell is smaller than the phonons', and has harmonic constants of its own. A large share need not shift an element's mean frequency much.

| T (K) | All atoms of S7 | Li | O | Na | S | Cu | Ag | In | Sn |
| --- | --- | --- | --- | --- | --- | --- | --- | --- | --- |
| 600 | 33% | 38% | 29% | 46% | 40% | 52% | 49% | 32% | 27% |

No bar covers anharmonicity beyond the quasi-harmonic level or the functional's error. For Cu in S7 52% of the rms force isn't harmonic at 600 K, so that element's motion is rough from there. No separate long-range electric term is added to the phonons, so the splitting of longitudinal from transverse optical modes is missing at Γ and rough near it. Values above room temperature assume that the phase survives.

## Inelastic neutron scattering of polymorph S7

The phonons here are calculated in the learned interatomic potential that was used for the structure search.

A neutron that creates a phonon loses that phonon's energy, so the scattering at each momentum transfer Q maps the spectrum. For one mode of angular frequency ω and eigenvector e, the strength is |Σ b·exp(−Q·U·Q/2)·(Q·e)/√m|²·(n + 1)·ħ/(2ω). Σ runs over the primitive cell's N atoms, b is the natural element's coherent scattering length in pymatgen's table, U the atom's mean square displacement, m its mass and n the mode's occupation. The dynamical matrix is taken at Q with the atoms' positions in its phases, so e already holds the phase factor through which the atoms interfere. S(Q, E) is the sum of the strengths in an energy bin, averaged over the directions of Q, and divided by N and by the bin's width. Modes under 0.1 THz are left out.

### Polymorph S7

The phonons are the learned potential's, from a supercell of 2880 atoms. In each of 40 shells of Q, 0.25 1/Å thick, 100 vectors were drawn at random. The table gives S(Q, E) in thousandths of fm² per meV and atom, averaged over ranges of Q in 1/Å. Empty rows are skipped. Below the optical modes the scattering comes from few of the vectors, and is the least sure. Warming fills the low modes, but its thermal factor also weakens every one-phonon line, so the warm spectrum can lie under the cold one at high energies.

| Energy (meV) | 20 K, Q 0 to 2 | 20 K, Q 2 to 4 | 20 K, Q 4 to 6 | 20 K, Q 6 to 8 | 20 K, Q 8 to 10 | 300 K, Q 2 to 10 |
| --- | --- | --- | --- | --- | --- | --- |
| 0.0 to 2.2 | 0.1 | 2.5 | 6.5 | 22.6 | 17.2 | 93.4 |
| 2.2 to 4.4 | 0.4 | 13.2 | 18.0 | 43.7 | 55.9 | 151.2 |
| 4.4 to 6.6 | 1.7 | 26.6 | 62.9 | 116.5 | 168.6 | 259.3 |
| 6.6 to 8.8 | 1.3 | 19.8 | 46.2 | 92.6 | 130.6 | 167.3 |
| 8.8 to 11.0 | 1.6 | 22.1 | 50.6 | 97.8 | 147.8 | 154.6 |
| 11.0 to 13.2 | 2.0 | 25.3 | 58.5 | 112.2 | 169.2 | 149.8 |
| 13.2 to 15.5 | 2.0 | 20.0 | 47.3 | 94.5 | 139.5 | 109.0 |
| 15.5 to 17.7 | 1.7 | 16.2 | 37.1 | 74.4 | 109.2 | 82.4 |
| 17.7 to 19.9 | 1.5 | 12.4 | 29.5 | 60.0 | 85.6 | 60.6 |
| 19.9 to 22.1 | 1.0 | 6.4 | 15.8 | 31.3 | 48.1 | 31.0 |
| 22.1 to 24.3 | 1.4 | 8.1 | 20.5 | 38.6 | 56.4 | 34.7 |
| 24.3 to 26.5 | 1.2 | 8.5 | 20.9 | 41.7 | 60.0 | 35.5 |
| 26.5 to 28.7 | 1.3 | 9.1 | 25.0 | 47.2 | 68.2 | 39.7 |
| 28.7 to 30.9 | 0.9 | 7.4 | 18.2 | 33.9 | 50.9 | 29.9 |
| 30.9 to 33.1 | 0.8 | 7.3 | 18.6 | 34.4 | 51.3 | 29.3 |
| 33.1 to 35.3 | 0.9 | 8.6 | 23.5 | 39.6 | 58.7 | 33.5 |
| 35.3 to 37.5 | 0.5 | 4.7 | 12.3 | 22.3 | 33.0 | 17.8 |
| 37.5 to 39.7 | 0.6 | 4.2 | 11.0 | 19.5 | 29.6 | 15.3 |
| 39.7 to 42.0 | 1.0 | 7.4 | 19.6 | 34.5 | 50.8 | 26.9 |
| 42.0 to 44.2 | 0.7 | 5.4 | 14.5 | 25.3 | 38.6 | 20.0 |
| 44.2 to 46.4 | 0.5 | 3.4 | 8.9 | 15.6 | 22.6 | 11.9 |
| 46.4 to 48.6 | 0.4 | 2.8 | 7.3 | 12.3 | 18.7 | 9.5 |
| 48.6 to 50.8 | 0.7 | 4.8 | 12.8 | 22.1 | 31.8 | 16.4 |
| 50.8 to 53.0 | 0.4 | 2.7 | 7.4 | 13.0 | 20.3 | 9.9 |
| 53.0 to 55.2 | 0.7 | 6.4 | 16.9 | 29.3 | 43.6 | 21.9 |
| 55.2 to 57.4 | 0.9 | 7.5 | 20.2 | 34.0 | 52.0 | 25.7 |
| 57.4 to 59.6 | 1.0 | 7.6 | 20.6 | 35.7 | 53.8 | 26.1 |
| 59.6 to 61.8 | 0.8 | 6.2 | 16.0 | 27.3 | 41.7 | 20.1 |
| 61.8 to 64.0 | 0.8 | 5.1 | 13.6 | 24.6 | 36.5 | 17.6 |
| 64.0 to 66.2 | 0.9 | 6.6 | 17.9 | 32.6 | 48.3 | 23.1 |
| 66.2 to 68.5 | 0.7 | 5.5 | 14.4 | 24.8 | 37.6 | 18.0 |
| 68.5 to 70.7 | 0.9 | 5.5 | 15.0 | 26.8 | 40.0 | 18.9 |
| 70.7 to 72.9 | 0.6 | 3.2 | 8.6 | 15.5 | 21.8 | 10.6 |
| 72.9 to 75.1 | 0.6 | 3.0 | 8.3 | 14.2 | 23.3 | 10.4 |
| 75.1 to 77.3 | 1.1 | 4.5 | 11.7 | 21.8 | 34.7 | 15.4 |
| 77.3 to 79.5 | 0.6 | 2.7 | 6.9 | 11.3 | 18.8 | 8.4 |
| 79.5 to 81.7 | 1.2 | 4.9 | 11.9 | 22.0 | 32.8 | 15.1 |
| 81.7 to 83.9 | 0.8 | 2.9 | 7.3 | 12.9 | 18.9 | 8.8 |
| 83.9 to 86.1 | 0.4 | 1.4 | 4.2 | 7.4 | 10.6 | 4.9 |

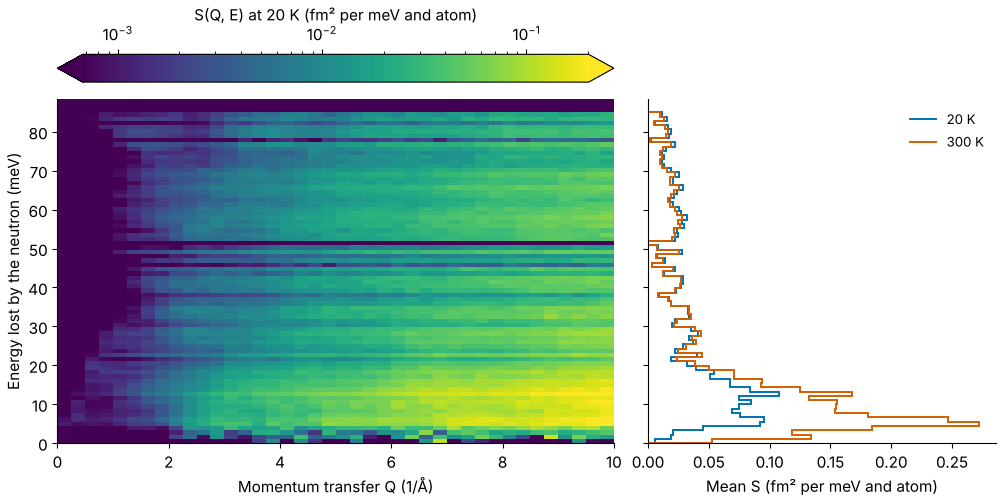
The coherent one-phonon scattering by a powder of S7 at 20 K (left, on a logarithmic scale), and its mean over Q from 2 to 10 1/Å at two temperatures (right). The speckle comes from sampling 100 vectors in each shell of Q.

These are the peaks of the mean spectrum at 20 K. A peak is a bin, 1.10 meV wide, that stands over three combined standard errors above the dip between it and any higher one. The search starts after the first bin that lies wholly above 0.1 THz, and at most the ten highest are listed.

| Energy (meV) | THz | S (fm² per meV and atom) | Standard error of S over ten batches of directions |
| --- | --- | --- | --- |
| 6.1 | 1.47 | 0.0951 | ±0.0022 |
| 10.5 | 2.54 | 0.0843 | ±0.0012 |
| 12.7 | 3.07 | 0.1077 | ±0.0013 |
| 18.2 | 4.41 | 0.0540 | ±0.0008 |
| 22.6 | 5.47 | 0.0398 | ±0.0006 |
| 25.9 | 6.27 | 0.0368 | ±0.0005 |
| 28.2 | 6.81 | 0.0411 | ±0.0006 |
| 32.6 | 7.88 | 0.0338 | ±0.0007 |
| 58.0 | 14.02 | 0.0317 | ±0.0003 |
| 65.7 | 15.89 | 0.0288 | ±0.0003 |

### Limits

As a test, six supercells were drawn from the harmonic phonons' own distribution of displacements, with zero-point motion. This is the rms force that the harmonic constants miss in them, as a share of the whole, at the first of 100, 300 and 600 K where it passes 40%. The test's supercell is smaller than the phonons', and has harmonic constants of its own. A large share need not shift an element's mean frequency much.

| T (K) | All atoms of S7 | Li | O | Na | S | Cu | Ag | In | Sn |
| --- | --- | --- | --- | --- | --- | --- | --- | --- | --- |
| 600 | 33% | 38% | 29% | 46% | 40% | 52% | 49% | 32% | 27% |

The bars cover the sampling alone. Incoherent scattering, absorption, scattering by several phonons and the modes' widths are left out, as is which Q and E an instrument can reach. For Cu in S7 52% of the rms force isn't harmonic at 600 K, so that element's motion is rough from there. No separate long-range electric term is added to the phonons, so the splitting of longitudinal from transverse optical modes is missing at Γ and rough near it. Neutrons are strongly absorbed by natural In, and that absorption is left out.

## Powder patterns and thermal motion of polymorph S7

DFT here is VASP in r²SCAN+rVV10.

The phonons here are calculated in the learned interatomic potential that was used for the structure search.

A powder pattern is how a laboratory would recognise the phase. The lines' places follow from the cell by Bragg's law, λ = 2d sin θ, and their strengths from the structure factor F = Σ f·exp(−2π² g·U·g)·exp(2πi g·r), summed over the atoms. Here g is the reciprocal vector of length 1/d, r an atom's place, U its tensor of mean square displacements, and f its scattering strength. For X-rays f starts at the atomic number and falls with sin θ/λ, and for neutrons it's a fixed length, which doesn't grow with the atomic number. Both come from standard tables for neutral, natural atoms. The wavelength is set to λ = 1.5406 Å (copper Kα₁) throughout.

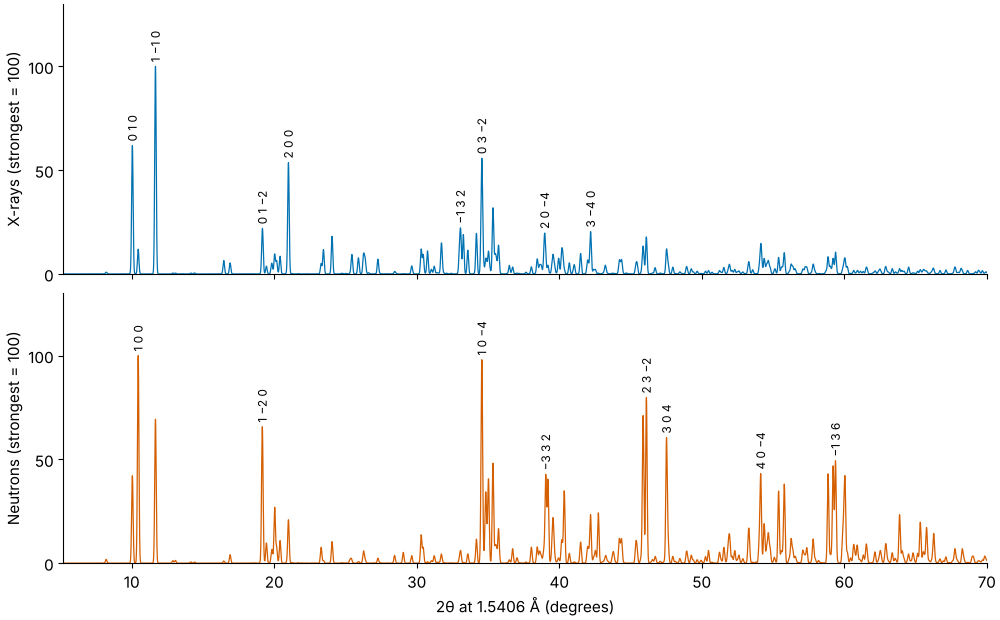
The calculated powder pattern of S7, for X-rays (top) and neutrons (bottom). Lines are given a full width of 0.12°, and some strong peaks are labelled, in the conventional cell of S7, by the reflection that adds the most at their top.

### Polymorph S7

DFT's static cell, in P1, has a = 8.987, b = 9.371 and c = 10.722 Å, with α = 90.1°, β = 92.0° and γ = 110.5°. The thermal strain comes from the learned potential's phonons in twelve strained cells. To first order it is the elastic compliance times Σ E·γ/V, where E is a mode's energy with its zero-point part, γ its Grüneisen tensor and V the volume. At 300 K that gives 0.63%, 0.37% and 0.47% along a, b and c. The cell then has a = 9.044, b = 9.406 and c = 10.771 Å, with α = 90.2°, β = 91.9° and γ = 110.7°, which is 1.4% larger in volume. The fractional coordinates are left as DFT's.

#### Thermal motion

An atom of mass m has U = Σ E·e·e*/(m·ω²), averaged over the mesh's wave vectors and summed over the branches, where E is a mode's energy with its zero-point part and e the atom's part of its eigenvector. These come from the learned potential's harmonic phonons, on a mesh of 8×6×6. A finite mesh misses a little of the longest waves' motion. At 300 K the distinct sites have the following, in Å², with B = 8π²U for the mean.

| Element and Wyckoff letter | x | y | z | Least U | Middle | Greatest | Mean U | B |
| --- | --- | --- | --- | --- | --- | --- | --- | --- |
| Li a | 0.0733 | 0.5364 | 0.4216 | 0.0101 | 0.0107 | 0.0278 | 0.0162 | 1.28 |
| Li a | 0.3990 | 0.6728 | 0.9194 | 0.0096 | 0.0123 | 0.0178 | 0.0132 | 1.04 |
| Li a | 0.0574 | 0.0491 | 0.1535 | 0.0094 | 0.0100 | 0.0188 | 0.0127 | 1.00 |
| Li a | 0.0722 | 0.5332 | 0.9206 | 0.0097 | 0.0103 | 0.0264 | 0.0155 | 1.22 |
| Li a | 0.3997 | 0.6692 | 0.4230 | 0.0099 | 0.0117 | 0.0164 | 0.0126 | 1.00 |
| Li a | 0.0521 | 0.0421 | 0.6557 | 0.0095 | 0.0102 | 0.0192 | 0.0130 | 1.02 |
| O a | 0.0747 | 0.7213 | 0.9975 | 0.0053 | 0.0057 | 0.0081 | 0.0064 | 0.50 |
| O a | 0.0660 | 0.5363 | 0.2360 | 0.0055 | 0.0057 | 0.0083 | 0.0065 | 0.51 |
| O a | 0.0864 | 0.8838 | 0.2442 | 0.0056 | 0.0058 | 0.0083 | 0.0066 | 0.52 |
| O a | 0.3485 | 0.9457 | 0.5795 | 0.0053 | 0.0056 | 0.0105 | 0.0072 | 0.56 |
| O a | 0.3373 | 0.6335 | 0.5975 | 0.0052 | 0.0058 | 0.0117 | 0.0076 | 0.60 |
| O a | 0.3345 | 0.8117 | 0.8220 | 0.0054 | 0.0057 | 0.0117 | 0.0076 | 0.60 |
| O a | 0.0984 | 0.2247 | 0.2561 | 0.0053 | 0.0058 | 0.0107 | 0.0073 | 0.57 |
| O a | 0.1096 | 0.0624 | 0.4872 | 0.0052 | 0.0056 | 0.0116 | 0.0075 | 0.59 |
| O a | 0.0925 | 0.3597 | 0.9992 | 0.0056 | 0.0060 | 0.0098 | 0.0071 | 0.56 |
| O a | 0.3833 | 0.3324 | 0.5846 | 0.0059 | 0.0060 | 0.0081 | 0.0067 | 0.53 |
| O a | 0.3687 | 0.1371 | 0.8488 | 0.0057 | 0.0058 | 0.0119 | 0.0078 | 0.62 |
| O a | 0.3642 | 0.4693 | 0.8304 | 0.0055 | 0.0060 | 0.0090 | 0.0068 | 0.54 |
| O a | 0.0697 | 0.7241 | 0.4973 | 0.0055 | 0.0057 | 0.0088 | 0.0067 | 0.53 |
| O a | 0.0686 | 0.5349 | 0.7373 | 0.0055 | 0.0056 | 0.0082 | 0.0064 | 0.51 |
| O a | 0.0677 | 0.8682 | 0.7462 | 0.0057 | 0.0061 | 0.0084 | 0.0067 | 0.53 |
| O a | 0.3504 | 0.9439 | 0.0770 | 0.0053 | 0.0059 | 0.0099 | 0.0070 | 0.55 |
| O a | 0.3393 | 0.6318 | 0.0978 | 0.0053 | 0.0058 | 0.0105 | 0.0072 | 0.57 |
| O a | 0.3369 | 0.8096 | 0.3243 | 0.0053 | 0.0056 | 0.0123 | 0.0077 | 0.61 |
| O a | 0.1016 | 0.2244 | 0.7526 | 0.0052 | 0.0057 | 0.0110 | 0.0073 | 0.58 |
| O a | 0.1025 | 0.0576 | 0.9828 | 0.0052 | 0.0057 | 0.0108 | 0.0072 | 0.57 |
| O a | 0.0964 | 0.3619 | 0.4996 | 0.0056 | 0.0061 | 0.0098 | 0.0072 | 0.57 |
| O a | 0.3683 | 0.3189 | 0.0847 | 0.0057 | 0.0058 | 0.0088 | 0.0068 | 0.53 |
| O a | 0.3739 | 0.1398 | 0.3513 | 0.0058 | 0.0059 | 0.0109 | 0.0075 | 0.60 |
| O a | 0.3653 | 0.4691 | 0.3286 | 0.0054 | 0.0060 | 0.0094 | 0.0069 | 0.55 |
| Na a | 0.5578 | 0.8472 | 0.6654 | 0.0125 | 0.0159 | 0.0264 | 0.0183 | 1.44 |
| Na a | 0.8862 | 0.1199 | 0.4069 | 0.0133 | 0.0203 | 0.0322 | 0.0219 | 1.73 |
| Na a | 0.5532 | 0.8559 | 0.1780 | 0.0114 | 0.0146 | 0.0474 | 0.0245 | 1.93 |
| Na a | 0.8825 | 0.1226 | 0.8999 | 0.0134 | 0.0195 | 0.0299 | 0.0209 | 1.65 |
| S a | 0.7239 | 0.1801 | 0.1367 | 0.0080 | 0.0091 | 0.0151 | 0.0107 | 0.85 |
| S a | 0.6964 | 0.8069 | 0.9057 | 0.0088 | 0.0096 | 0.0151 | 0.0112 | 0.88 |
| S a | 0.7278 | 0.1806 | 0.6423 | 0.0080 | 0.0089 | 0.0152 | 0.0107 | 0.85 |
| S a | 0.6955 | 0.8019 | 0.4304 | 0.0089 | 0.0104 | 0.0149 | 0.0114 | 0.90 |
| Cu a | 0.6018 | 0.5511 | 0.8320 | 0.0075 | 0.0107 | 0.0133 | 0.0105 | 0.83 |
| Cu a | 0.8436 | 0.6764 | 0.9947 | 0.0074 | 0.0177 | 0.0256 | 0.0169 | 1.34 |
| Cu a | 0.5830 | 0.5213 | 0.5934 | 0.0088 | 0.0117 | 0.0216 | 0.0140 | 1.11 |
| Cu a | 0.6060 | 0.5484 | 0.3524 | 0.0080 | 0.0107 | 0.0135 | 0.0107 | 0.85 |
| Cu a | 0.8359 | 0.7519 | 0.7530 | 0.0076 | 0.0125 | 0.0309 | 0.0170 | 1.34 |
| Cu a | 0.8351 | 0.6675 | 0.5266 | 0.0081 | 0.0128 | 0.0190 | 0.0133 | 1.05 |
| Ag a | 0.8262 | 0.7589 | 0.2362 | 0.0072 | 0.0136 | 0.0178 | 0.0129 | 1.02 |
| Ag a | 0.7187 | 0.3659 | 0.9593 | 0.0095 | 0.0138 | 0.0271 | 0.0168 | 1.33 |
| Ag a | 0.5829 | 0.5514 | 0.0966 | 0.0081 | 0.0105 | 0.0181 | 0.0122 | 0.96 |
| Ag a | 0.7235 | 0.3594 | 0.4628 | 0.0102 | 0.0131 | 0.0260 | 0.0164 | 1.30 |
| In a | 0.8080 | 0.4566 | 0.2275 | 0.0066 | 0.0093 | 0.0131 | 0.0097 | 0.77 |
| In a | 0.4499 | 0.1568 | 0.6695 | 0.0056 | 0.0064 | 0.0077 | 0.0066 | 0.52 |
| In a | 0.8121 | 0.4652 | 0.7245 | 0.0064 | 0.0094 | 0.0102 | 0.0087 | 0.68 |
| In a | 0.4457 | 0.1542 | 0.1690 | 0.0055 | 0.0064 | 0.0076 | 0.0065 | 0.51 |
| Sn a | 0.1989 | 0.7501 | 0.1650 | 0.0038 | 0.0039 | 0.0058 | 0.0045 | 0.35 |
| Sn a | 0.2153 | 0.9251 | 0.4129 | 0.0037 | 0.0039 | 0.0068 | 0.0048 | 0.38 |
| Sn a | 0.2384 | 0.2656 | 0.9142 | 0.0038 | 0.0040 | 0.0066 | 0.0048 | 0.38 |
| Sn a | 0.2105 | 0.4206 | 0.1668 | 0.0037 | 0.0041 | 0.0061 | 0.0046 | 0.37 |
| Sn a | 0.1960 | 0.7489 | 0.6640 | 0.0039 | 0.0040 | 0.0060 | 0.0046 | 0.36 |
| Sn a | 0.2121 | 0.9230 | 0.9114 | 0.0038 | 0.0039 | 0.0070 | 0.0049 | 0.39 |
| Sn a | 0.2422 | 0.2683 | 0.4150 | 0.0038 | 0.0041 | 0.0067 | 0.0048 | 0.38 |
| Sn a | 0.2144 | 0.4233 | 0.6669 | 0.0037 | 0.0041 | 0.0061 | 0.0046 | 0.36 |

| T (K) | Mean U of Li | Mean U of O | Mean U of Na | Mean U of S | Mean U of Cu | Mean U of Ag | Mean U of In | Mean U of Sn |
| --- | --- | --- | --- | --- | --- | --- | --- | --- |
| 0 | 0.0071 | 0.0029 | 0.0055 | 0.0030 | 0.0025 | 0.0021 | 0.0014 | 0.0010 |
| 100 | 0.0081 | 0.0038 | 0.0086 | 0.0046 | 0.0051 | 0.0052 | 0.0029 | 0.0018 |
| 200 | 0.0106 | 0.0053 | 0.0147 | 0.0077 | 0.0093 | 0.0098 | 0.0053 | 0.0032 |
| 300 | 0.0139 | 0.0071 | 0.0214 | 0.0110 | 0.0137 | 0.0146 | 0.0079 | 0.0047 |
| 400 | 0.0175 | 0.0090 | 0.0282 | 0.0144 | 0.0182 | 0.0194 | 0.0104 | 0.0062 |
| 600 | 0.0250 | 0.0130 | 0.0419 | 0.0214 | 0.0272 | 0.0290 | 0.0155 | 0.0093 |
| 900 | 0.0368 | 0.0192 | 0.0627 | 0.0319 | 0.0407 | 0.0434 | 0.0232 | 0.0138 |

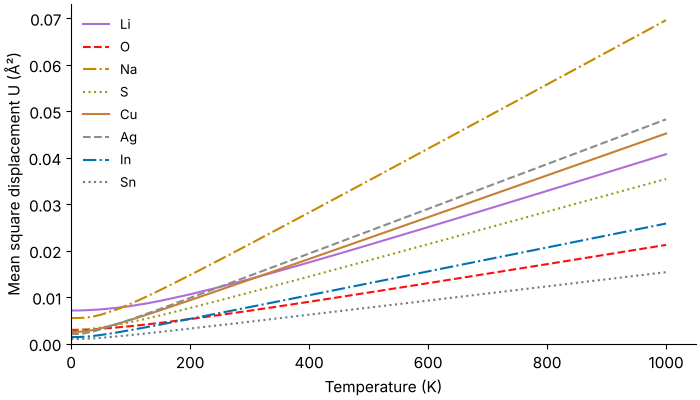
The harmonic mean square displacement along one direction in S7, averaged over directions and over each element's atoms. What remains at 0 K is zero-point motion.

#### The strongest X-ray line, worked through

For 1 −1 0, d = 7.5804 Å, so 2θ = 11.66° and sin θ/λ = 0.0660 per Å. Each element's sum is over its atoms in the calculated cell of 60, and holds their phases and thermal factors.

| Element | f (electrons) | Sum, real part | Imaginary part |
| --- | --- | --- | --- |
| Li | 2.54 | −0.217 | −2.330 |
| O | 7.65 | 0.126 | 0.580 |
| Na | 10.32 | −0.404 | −3.887 |
| S | 15.13 | −0.364 | −1.818 |
| Cu | 28.09 | 4.645 | 3.270 |
| Ag | 45.55 | 0.630 | 2.149 |
| In | 47.31 | −1.688 | 3.544 |
| Sn | 48.23 | 0.088 | 0.311 |

Adding f times each sum gives |F| = 312.3 electrons. The line's strength is |F|² times the number of equivalent reflections, 2, times the Lorentz and polarisation factor (1 + cos²2θ)/(sin²θ·cos θ) = 190.7. Neutrons have the same form without the factor 1 + cos²2θ.

#### Lines

From 2θ = 3.1° to 70°, 267 distinct reflections reach 1% of the strongest for X-rays or for neutrons. These are the 150 strongest. Reflections that overlap are listed apart.

| h k l | d (Å) | 2θ (°) | Equivalents | X-ray F (electrons) | X-ray strength (strongest = 100) | Neutron F (fm) | Neutron strength (strongest = 100) |
| --- | --- | --- | --- | --- | --- | --- | --- |
| 0 1 0 | 8.7993 | 10.04 | 2 | 211.2 | 61.9 | 35.9 | 42.1 |
| 1 0 0 | 8.4556 | 10.45 | 2 | 96.4 | 11.9 | 57.5 | 100.0 |
| 1 −1 0 | 7.5804 | 11.66 | 2 | 312.3 | 100.0 | 53.4 | 69.3 |
| 0 0 2 | 5.3821 | 16.46 | 2 | 112.9 | 6.5 | 9.2 | 1.0 |
| 1 1 0 | 5.2413 | 16.90 | 2 | 105.0 | 5.3 | 18.7 | 4.1 |
| 1 −2 0 | 4.6299 | 19.15 | 2 | 165.6 | 10.2 | 71.2 | 46.4 |
| 0 1 −2 | 4.6232 | 19.18 | 2 | 174.6 | 11.3 | 47.0 | 20.1 |
| 0 1 2 | 4.5601 | 19.45 | 2 | 101.9 | 3.8 | 33.1 | 9.7 |
| 2 −1 0 | 4.4783 | 19.81 | 2 | 105.0 | 3.8 | 21.3 | 3.9 |
| 1 0 2 | 4.4668 | 19.86 | 2 | 75.0 | 1.9 | 20.5 | 3.6 |
| −1 1 2 | 4.4295 | 20.03 | 2 | 166.9 | 9.5 | 56.5 | 26.7 |
| 0 2 0 | 4.3996 | 20.17 | 2 | 136.3 | 6.2 | 30.0 | 7.4 |
| 1 −1 2 | 4.3485 | 20.41 | 2 | 161.6 | 8.5 | 36.7 | 10.9 |
| 2 0 0 | 4.2278 | 21.00 | 2 | 416.8 | 53.6 | 52.2 | 20.8 |
| 1 1 −2 | 3.8163 | 23.29 | 2 | 141.7 | 5.0 | 34.8 | 7.6 |
| 2 −2 0 | 3.7902 | 23.45 | 2 | 218.9 | 11.7 | 14.0 | 1.2 |
| 1 1 2 | 3.6965 | 24.06 | 2 | 279.4 | 18.1 | 42.0 | 10.4 |
| −2 1 2 | 3.4961 | 25.46 | 2 | 197.8 | 8.1 | 7.6 | 0.3 |
| 1 2 0 | 3.4371 | 25.90 | 2 | 182.8 | 6.6 | 9.3 | 0.4 |
| 2 −1 2 | 3.3912 | 26.26 | 2 | 202.3 | 7.9 | 30.0 | 4.5 |
| 0 2 2 | 3.3809 | 26.34 | 2 | 143.8 | 4.0 | 8.2 | 0.3 |
| 2 1 0 | 3.3737 | 26.40 | 2 | 152.0 | 4.4 | 14.7 | 1.1 |
| 2 0 2 | 3.2671 | 27.27 | 2 | 196.1 | 6.8 | 22.1 | 2.3 |
| 1 −3 0 | 3.1353 | 28.44 | 2 | 81.5 | 1.1 | 29.5 | 3.7 |
| 2 −2 2 | 3.0708 | 29.06 | 2 | 29.0 | 0.1 | 35.6 | 5.2 |
| 3 −1 0 | 3.0111 | 29.64 | 2 | 153.4 | 3.5 | 29.0 | 3.3 |
| 2 −3 0 | 2.9464 | 30.31 | 2 | 288.3 | 11.8 | 59.8 | 13.5 |
| 0 3 0 | 2.9331 | 30.45 | 2 | 188.2 | 5.0 | 36.4 | 5.0 |
| 1 2 −2 | 2.9329 | 30.45 | 2 | 172.2 | 4.2 | 25.2 | 2.4 |
| 2 1 −2 | 2.9048 | 30.76 | 2 | 283.8 | 11.1 | 13.5 | 0.7 |
| 1 2 2 | 2.8620 | 31.23 | 2 | 167.0 | 3.7 | 31.6 | 3.6 |
| 3 0 0 | 2.8185 | 31.72 | 2 | 298.4 | 11.5 | 32.0 | 3.6 |
| 2 1 2 | 2.8143 | 31.77 | 2 | 195.3 | 4.9 | 16.1 | 0.9 |
| 1 −3 2 | 2.7126 | 32.99 | 2 | 295.7 | 10.4 | 25.6 | 2.1 |
| −1 3 2 | 2.7057 | 33.08 | 2 | 402.9 | 19.1 | 41.5 | 5.5 |
| 0 0 4 | 2.6911 | 33.27 | 2 | 402.7 | 18.9 | 9.9 | 0.3 |
| −3 1 2 | 2.6665 | 33.58 | 2 | 317.1 | 11.5 | 37.8 | 4.5 |
| 2 2 0 | 2.6207 | 34.19 | 2 | 422.5 | 19.6 | 61.9 | 11.6 |
| −2 3 2 | 2.5955 | 34.53 | 2 | 419.5 | 18.9 | 90.0 | 24.1 |
| 0 3 −2 | 2.5923 | 34.57 | 2 | 518.7 | 28.8 | 105.4 | 32.9 |
| 1 0 −4 | 2.5919 | 34.58 | 2 | 202.2 | 4.4 | 125.0 | 46.3 |
| 3 −1 2 | 2.5907 | 34.60 | 2 | 296.3 | 9.4 | 25.4 | 1.9 |
| 0 1 −4 | 2.5846 | 34.68 | 2 | 200.6 | 4.3 | 27.7 | 2.3 |
| 2 −3 2 | 2.5736 | 34.83 | 2 | 224.9 | 5.3 | 101.6 | 30.2 |
| −3 2 2 | 2.5688 | 34.90 | 2 | 196.3 | 4.0 | 54.6 | 8.7 |
| 0 1 4 | 2.5624 | 34.99 | 2 | 116.0 | 1.4 | 48.3 | 6.8 |
| 0 3 2 | 2.5589 | 35.04 | 2 | 305.6 | 9.7 | 111.3 | 35.8 |
| 1 0 4 | 2.5376 | 35.34 | 2 | 508.4 | 26.4 | 127.4 | 46.2 |
| 3 0 −2 | 2.5353 | 35.37 | 2 | 250.3 | 6.4 | 28.5 | 2.3 |
| 3 −3 0 | 2.5268 | 35.50 | 2 | 278.9 | 7.9 | 48.6 | 6.7 |
| 1 −1 4 | 2.5205 | 35.59 | 2 | 245.8 | 6.1 | 48.6 | 6.6 |
| 3 −2 2 | 2.5111 | 35.73 | 2 | 228.0 | 5.2 | 42.3 | 5.0 |
| 1 3 0 | 2.5100 | 35.74 | 2 | 295.6 | 8.7 | 64.5 | 11.6 |
| 3 0 2 | 2.4601 | 36.49 | 2 | 206.8 | 4.1 | 24.4 | 1.6 |
| 3 1 0 | 2.4449 | 36.73 | 2 | 184.8 | 3.2 | 50.8 | 6.9 |
| 1 1 4 | 2.3635 | 38.04 | 2 | 193.0 | 3.2 | 55.1 | 7.6 |
| −2 1 4 | 2.3388 | 38.46 | 2 | 258.0 | 5.6 | 47.1 | 5.4 |
| −1 2 4 | 2.3305 | 38.60 | 2 | 182.1 | 2.8 | 42.0 | 4.3 |
| 1 −2 4 | 2.3228 | 38.74 | 2 | 203.8 | 3.5 | 35.2 | 3.0 |
| 0 2 −4 | 2.3116 | 38.93 | 2 | 236.6 | 4.6 | 41.8 | 4.2 |
| 2 0 −4 | 2.3088 | 38.98 | 2 | 426.4 | 14.9 | 22.1 | 1.2 |
| −3 3 2 | 2.3047 | 39.05 | 2 | 242.2 | 4.8 | 132.5 | 41.7 |
| 1 3 −2 | 2.2961 | 39.20 | 2 | 225.6 | 4.1 | 130.2 | 39.9 |
| 0 2 4 | 2.2801 | 39.49 | 2 | 208.4 | 3.5 | 54.4 | 6.9 |
| 2 −1 4 | 2.2757 | 39.57 | 2 | 310.2 | 7.7 | 90.7 | 19.1 |
| 3 −3 2 | 2.2703 | 39.67 | 2 | 205.9 | 3.4 | 40.0 | 3.7 |
| 1 3 2 | 2.2541 | 39.96 | 2 | 286.5 | 6.4 | 27.3 | 1.7 |
| 4 −1 0 | 2.2434 | 40.16 | 2 | 346.4 | 9.2 | 66.2 | 9.9 |
| 4 −2 0 | 2.2391 | 40.24 | 2 | 318.5 | 7.8 | 40.7 | 3.7 |
| 2 0 4 | 2.2334 | 40.35 | 2 | 155.8 | 1.8 | 124.0 | 34.4 |
| −2 2 4 | 2.2148 | 40.71 | 2 | 266.3 | 5.3 | 45.8 | 4.6 |
| 3 1 2 | 2.1964 | 41.06 | 2 | 226.1 | 3.7 | 16.3 | 0.6 |
| 2 −2 4 | 2.1743 | 41.50 | 2 | 369.8 | 9.8 | 68.7 | 10.1 |
| 1 −4 2 | 2.1509 | 41.97 | 2 | 270.7 | 5.1 | 50.2 | 5.3 |
| 1 2 −4 | 2.1472 | 42.05 | 2 | 223.4 | 3.5 | 49.0 | 5.0 |
| −1 4 2 | 2.1410 | 42.17 | 2 | 209.7 | 3.0 | 33.0 | 2.3 |
| 2 1 −4 | 2.1408 | 42.18 | 2 | 308.1 | 6.5 | 74.5 | 11.5 |
| 3 −4 0 | 2.1391 | 42.21 | 2 | 417.6 | 12.0 | 72.7 | 10.9 |
| 2 −4 2 | 2.1237 | 42.54 | 2 | 174.1 | 2.1 | 54.3 | 6.0 |
| 4 0 0 | 2.1139 | 42.74 | 2 | 76.6 | 0.4 | 109.5 | 24.2 |
| 3 2 0 | 2.0649 | 43.81 | 2 | 40.1 | 0.1 | 48.6 | 4.6 |
| 0 4 −2 | 2.0474 | 44.20 | 2 | 266.4 | 4.4 | 67.6 | 8.7 |
| −3 1 4 | 2.0411 | 44.34 | 2 | 227.8 | 3.2 | 56.2 | 6.0 |
| −1 3 4 | 2.0391 | 44.39 | 2 | 257.3 | 4.1 | 57.7 | 6.3 |
| −3 4 2 | 1.9967 | 45.39 | 2 | 144.8 | 1.2 | 53.2 | 5.1 |
| −3 2 4 | 1.9937 | 45.46 | 2 | 271.5 | 4.3 | 52.0 | 4.9 |
| 3 −4 2 | 1.9792 | 45.81 | 2 | 191.2 | 2.1 | 42.2 | 3.2 |
| −4 3 2 | 1.9762 | 45.88 | 2 | 414.0 | 9.8 | 194.5 | 67.5 |
| 0 3 4 | 1.9678 | 46.09 | 2 | 305.8 | 5.3 | 78.3 | 10.9 |
| 2 3 −2 | 1.9667 | 46.12 | 2 | 439.9 | 10.9 | 194.7 | 67.1 |
| 1 4 0 | 1.9664 | 46.13 | 2 | 197.0 | 2.2 | 42.1 | 3.1 |
| 3 0 4 | 1.9117 | 47.52 | 2 | 463.6 | 11.3 | 187.1 | 58.8 |
| 4 1 0 | 1.9080 | 47.62 | 2 | 172.8 | 1.6 | 68.3 | 7.8 |
| 4 −4 0 | 1.8951 | 47.97 | 2 | 252.9 | 3.3 | 44.3 | 3.2 |
| 1 4 −2 | 1.8604 | 48.92 | 2 | 131.5 | 0.9 | 44.1 | 3.1 |
| 2 2 4 | 1.8482 | 49.26 | 2 | 220.1 | 2.4 | 47.2 | 3.5 |
| 1 3 4 | 1.8139 | 50.26 | 2 | 170.1 | 1.3 | 45.5 | 3.2 |
| 5 −2 0 | 1.8068 | 50.47 | 2 | 165.8 | 1.3 | 58.5 | 5.2 |
| 5 −1 0 | 1.7815 | 51.24 | 2 | 187.0 | 1.6 | 57.8 | 4.9 |
| 1 −4 4 | 1.7713 | 51.56 | 2 | 225.4 | 2.2 | 65.3 | 6.3 |
| 1 −5 2 | 1.7616 | 51.86 | 2 | 148.1 | 0.9 | 58.8 | 5.0 |
| 0 5 0 | 1.7599 | 51.92 | 2 | 184.2 | 1.5 | 55.5 | 4.5 |
| −2 4 4 | 1.7583 | 51.97 | 2 | 240.5 | 2.5 | 74.9 | 8.1 |
| 3 3 0 | 1.7471 | 52.32 | 2 | 185.6 | 1.5 | 54.2 | 4.2 |
| 1 −1 6 | 1.7382 | 52.61 | 2 | 183.6 | 1.4 | 51.3 | 3.7 |
| 2 4 0 | 1.7186 | 53.26 | 2 | 278.4 | 3.2 | 72.6 | 7.3 |
| −3 5 2 | 1.7169 | 53.31 | 2 | 263.3 | 2.8 | 86.2 | 10.3 |
| 5 −2 2 | 1.6961 | 54.02 | 2 | 128.8 | 0.7 | 53.0 | 3.8 |
| 4 −2 4 | 1.6956 | 54.04 | 2 | 222.7 | 2.0 | 64.2 | 5.6 |
| 4 0 −4 | 1.6927 | 54.14 | 2 | 521.1 | 10.6 | 172.9 | 40.5 |
| 5 0 0 | 1.6911 | 54.19 | 2 | 339.5 | 4.5 | 17.4 | 0.4 |
| −5 3 2 | 1.6859 | 54.38 | 2 | 375.9 | 5.5 | 100.6 | 13.6 |
| −3 4 4 | 1.6851 | 54.40 | 2 | 176.1 | 1.2 | 53.3 | 3.8 |
| 1 1 6 | 1.6810 | 54.55 | 2 | 296.0 | 3.4 | 63.2 | 5.3 |
| 3 3 −2 | 1.6775 | 54.67 | 2 | 386.1 | 5.7 | 99.6 | 13.2 |
| 4 −5 0 | 1.6744 | 54.78 | 2 | 226.4 | 2.0 | 61.9 | 5.1 |
| 5 −3 2 | 1.6574 | 55.39 | 2 | 462.4 | 8.0 | 162.8 | 34.6 |
| 2 −1 6 | 1.6479 | 55.74 | 2 | 185.7 | 1.3 | 47.6 | 2.9 |
| 3 3 2 | 1.6464 | 55.79 | 2 | 506.4 | 9.4 | 166.9 | 35.9 |
| 4 0 4 | 1.6335 | 56.27 | 2 | 341.7 | 4.2 | 90.7 | 10.5 |
| 5 0 −2 | 1.6305 | 56.38 | 2 | 248.7 | 2.2 | 57.9 | 4.3 |
| 3 2 4 | 1.6119 | 57.10 | 2 | 241.4 | 2.0 | 63.6 | 5.0 |
| 1 4 −4 | 1.6048 | 57.37 | 2 | 273.3 | 2.6 | 72.9 | 6.6 |
| 4 2 2 | 1.5937 | 57.81 | 2 | 333.2 | 3.7 | 95.0 | 11.0 |
| 2 −6 0 | 1.5677 | 58.86 | 2 | 498.3 | 8.0 | 189.9 | 42.8 |
| −4 4 4 | 1.5639 | 59.02 | 2 | 284.2 | 2.6 | 51.1 | 3.1 |
| 1 −3 6 | 1.5591 | 59.22 | 2 | 478.3 | 7.3 | 198.3 | 46.3 |
| −1 3 6 | 1.5552 | 59.38 | 2 | 538.2 | 9.2 | 200.4 | 47.1 |
| 1 5 −2 | 1.5541 | 59.42 | 2 | 236.2 | 1.8 | 49.6 | 2.9 |
| 3 −6 0 | 1.5433 | 59.88 | 2 | 243.1 | 1.8 | 101.1 | 11.8 |
| 0 3 −6 | 1.5411 | 59.98 | 2 | 317.6 | 3.1 | 117.5 | 15.9 |
| 1 −6 0 | 1.5395 | 60.05 | 2 | 318.6 | 3.1 | 122.4 | 17.3 |
| −2 3 6 | 1.5392 | 60.06 | 2 | 247.8 | 1.9 | 114.1 | 15.0 |
| 2 −3 6 | 1.5256 | 60.65 | 2 | 227.7 | 1.6 | 84.4 | 8.1 |
| 0 3 6 | 1.5200 | 60.90 | 2 | 178.8 | 1.0 | 80.7 | 7.4 |
| −5 1 4 | 1.5104 | 61.33 | 2 | 192.5 | 1.1 | 57.6 | 3.7 |
| 6 −2 0 | 1.5055 | 61.55 | 2 | 243.7 | 1.7 | 67.9 | 5.1 |
| 6 −3 0 | 1.4928 | 62.13 | 2 | 109.0 | 0.3 | 58.5 | 3.7 |
| 6 −1 0 | 1.4753 | 62.95 | 2 | 205.8 | 1.2 | 64.0 | 4.4 |
| 5 0 −4 | 1.4561 | 63.88 | 2 | 297.8 | 2.4 | 147.5 | 22.9 |
| 4 2 −4 | 1.4524 | 64.06 | 2 | 160.4 | 0.7 | 62.7 | 4.1 |
| 6 −2 2 | 1.4373 | 64.81 | 2 | 131.6 | 0.5 | 64.4 | 4.3 |
| 6 −3 2 | 1.4271 | 65.33 | 2 | 261.2 | 1.8 | 137.0 | 19.1 |
| −5 4 4 | 1.4235 | 65.52 | 2 | 224.1 | 1.3 | 60.5 | 3.7 |
| 4 3 2 | 1.4186 | 65.78 | 2 | 184.9 | 0.9 | 122.2 | 15.1 |
| 6 0 0 | 1.4093 | 66.27 | 2 | 203.0 | 1.0 | 79.6 | 6.3 |
| 5 0 4 | 1.4088 | 66.29 | 2 | 77.8 | 0.2 | 80.2 | 6.4 |
| 6 −4 2 | 1.3818 | 67.76 | 2 | 235.0 | 1.3 | 77.5 | 5.8 |
| 5 1 −4 | 1.3726 | 68.28 | 2 | 193.7 | 0.9 | 81.9 | 6.4 |
| 0 0 8 | 1.3455 | 69.85 | 2 | 115.3 | 0.3 | 57.9 | 3.1 |

### Limits

As a test, six supercells were drawn from the harmonic phonons' own distribution of displacements, with zero-point motion. This is the rms force that the harmonic constants miss in them, as a share of the whole, at the first of 100, 300 and 600 K where it passes 40%. The test's supercell is smaller than the phonons', and has harmonic constants of its own. A large share need not shift an element's mean frequency much.

| T (K) | All atoms of S7 | Li | O | Na | S | Cu | Ag | In | Sn |
| --- | --- | --- | --- | --- | --- | --- | --- | --- | --- |
| 600 | 33% | 38% | 29% | 46% | 40% | 52% | 49% | 32% | 27% |

Texture, absorption, anomalous scattering and diffuse scattering are left out. Neutrons are strongly absorbed by natural In, and that absorption is left out. For Cu in S7 52% of the rms force isn't harmonic at 600 K, so that element's motion is rough from there. No separate long-range electric term is added to the phonons, so the splitting of longitudinal from transverse optical modes is missing at Γ and rough near it.

## Local structure and the atoms' vibrations of polymorph S7

The phonons here are calculated in the learned interatomic potential that was used for the structure search.

Total scattering and X-ray absorption fine structure see distances between atoms, blurred by vibration. Neighbours tend to move together, so the blur is less than their separate motions would give. For two atoms joined by the unit vector d, the mean square relative displacement is σ² = d·U₁·d + d·U₂·d − 2⟨(d·u₁)(d·u₂)⟩, where U is an atom's own mean square displacement and the last term is summed over all the phonons with their phases.

### Polymorph S7

The phonons are the learned potential's, from a supercell of 2880 atoms and a mesh of 8×6×6 wave vectors. Distances are those of its static structure, with no thermal expansion.

#### Near contacts

Each row is a set of contacts that symmetry makes equal, in the first shell of its two elements. Two elements are listed if their shortest distance is within 1.25 times the larger of their nearest-neighbour distances. A shell ends at the widest gap in their distances that begins within 1.35 times the shortest. σ² is in Å². The last column is the share of the two atoms' separate motion at 300 K that their moving together removes.

| Pair | Length (Å) | In the primitive cell | σ² at 20 K | σ² at 100 K | σ² at 200 K | σ² at 300 K | σ² at 450 K | σ² at 600 K | Correlation |
| --- | --- | --- | --- | --- | --- | --- | --- | --- | --- |
| Li–O | 1.879 | 1 | 0.0064 | 0.0064 | 0.0068 | 0.0077 | 0.0095 | 0.0117 | 51% |
| Li–O | 1.882 | 1 | 0.0064 | 0.0065 | 0.0069 | 0.0078 | 0.0097 | 0.0120 | 51% |
| Li–O | 1.888 | 1 | 0.0066 | 0.0067 | 0.0071 | 0.0081 | 0.0102 | 0.0126 | 52% |
| Li–O | 1.888 | 1 | 0.0066 | 0.0066 | 0.0071 | 0.0080 | 0.0100 | 0.0124 | 52% |
| Li–O | 1.894 | 1 | 0.0067 | 0.0068 | 0.0073 | 0.0084 | 0.0105 | 0.0131 | 51% |
| Li–O | 1.895 | 1 | 0.0067 | 0.0068 | 0.0073 | 0.0084 | 0.0106 | 0.0131 | 49% |
| Li–O | 1.902 | 1 | 0.0068 | 0.0069 | 0.0074 | 0.0085 | 0.0107 | 0.0133 | 51% |
| Li–O | 1.903 | 1 | 0.0068 | 0.0069 | 0.0075 | 0.0086 | 0.0109 | 0.0135 | 49% |
| Li–O | 1.913 | 1 | 0.0070 | 0.0071 | 0.0077 | 0.0089 | 0.0113 | 0.0141 | 48% |
| Li–O | 1.934 | 1 | 0.0073 | 0.0074 | 0.0080 | 0.0094 | 0.0120 | 0.0150 | 46% |
| Li–O | 1.935 | 1 | 0.0071 | 0.0072 | 0.0078 | 0.0090 | 0.0114 | 0.0142 | 47% |
| Li–O | 1.946 | 1 | 0.0073 | 0.0074 | 0.0081 | 0.0094 | 0.0121 | 0.0151 | 47% |
| Li–O | 1.967 | 1 | 0.0078 | 0.0080 | 0.0089 | 0.0106 | 0.0138 | 0.0174 | 40% |
| Li–O | 1.971 | 1 | 0.0077 | 0.0078 | 0.0086 | 0.0102 | 0.0132 | 0.0166 | 42% |
| Li–O | 1.996 | 1 | 0.0081 | 0.0083 | 0.0092 | 0.0111 | 0.0145 | 0.0183 | 39% |
| Li–O | 2.003 | 1 | 0.0084 | 0.0086 | 0.0098 | 0.0118 | 0.0156 | 0.0198 | 35% |
| Li–O | 2.053 | 1 | 0.0099 | 0.0103 | 0.0124 | 0.0156 | 0.0213 | 0.0274 | 30% |
| Li–O | 2.058 | 1 | 0.0098 | 0.0102 | 0.0123 | 0.0154 | 0.0210 | 0.0270 | 30% |
| Li–S | 2.491 | 1 | 0.0088 | 0.0094 | 0.0119 | 0.0153 | 0.0211 | 0.0273 | 37% |
| Li–S | 2.532 | 1 | 0.0093 | 0.0100 | 0.0128 | 0.0167 | 0.0232 | 0.0300 | 34% |
| Na–O | 2.367 | 1 | 0.0063 | 0.0070 | 0.0096 | 0.0128 | 0.0182 | 0.0237 | 42% |
| Na–O | 2.368 | 1 | 0.0068 | 0.0078 | 0.0110 | 0.0149 | 0.0213 | 0.0278 | 43% |
| Na–O | 2.396 | 1 | 0.0071 | 0.0083 | 0.0120 | 0.0165 | 0.0236 | 0.0309 | 37% |
| Na–O | 2.419 | 1 | 0.0069 | 0.0082 | 0.0118 | 0.0161 | 0.0230 | 0.0301 | 34% |
| Na–O | 2.455 | 1 | 0.0089 | 0.0129 | 0.0211 | 0.0302 | 0.0441 | 0.0583 | 25% |
| Na–O | 2.486 | 1 | 0.0081 | 0.0103 | 0.0158 | 0.0222 | 0.0322 | 0.0424 | 22% |
| Na–O | 2.487 | 1 | 0.0082 | 0.0106 | 0.0166 | 0.0234 | 0.0339 | 0.0447 | 21% |
| Na–O | 2.488 | 1 | 0.0074 | 0.0093 | 0.0139 | 0.0192 | 0.0277 | 0.0364 | 19% |
| Na–O | 2.540 | 1 | 0.0077 | 0.0094 | 0.0140 | 0.0194 | 0.0280 | 0.0368 | 17% |
| Na–O | 2.559 | 1 | 0.0087 | 0.0118 | 0.0189 | 0.0268 | 0.0391 | 0.0516 | 12% |
| Na–O | 2.569 | 1 | 0.0083 | 0.0109 | 0.0172 | 0.0242 | 0.0351 | 0.0463 | 11% |
| Na–O | 2.575 | 1 | 0.0086 | 0.0116 | 0.0184 | 0.0261 | 0.0380 | 0.0501 | 10% |
| Cu–O | 1.972 | 1 | 0.0030 | 0.0031 | 0.0036 | 0.0044 | 0.0059 | 0.0075 | 69% |
| Cu–O | 1.980 | 1 | 0.0032 | 0.0036 | 0.0046 | 0.0059 | 0.0080 | 0.0103 | 70% |
| Cu–O | 2.014 | 1 | 0.0033 | 0.0035 | 0.0043 | 0.0054 | 0.0074 | 0.0095 | 62% |
| Cu–O | 2.021 | 1 | 0.0033 | 0.0036 | 0.0045 | 0.0057 | 0.0077 | 0.0099 | 66% |
| Cu–O | 2.030 | 1 | 0.0035 | 0.0038 | 0.0048 | 0.0062 | 0.0085 | 0.0109 | 61% |
| Cu–O | 2.050 | 1 | 0.0039 | 0.0046 | 0.0063 | 0.0083 | 0.0117 | 0.0151 | 60% |
| Ag–O | 2.206 | 1 | 0.0030 | 0.0032 | 0.0039 | 0.0050 | 0.0067 | 0.0086 | 67% |
| Ag–O | 2.345 | 1 | 0.0039 | 0.0047 | 0.0066 | 0.0088 | 0.0125 | 0.0163 | 53% |
| Ag–O | 2.579 | 1 | 0.0049 | 0.0079 | 0.0130 | 0.0185 | 0.0269 | 0.0356 | 12% |
| In–O | 2.056 | 1 | 0.0022 | 0.0023 | 0.0025 | 0.0029 | 0.0037 | 0.0047 | 77% |
| In–O | 2.058 | 1 | 0.0023 | 0.0023 | 0.0026 | 0.0030 | 0.0038 | 0.0047 | 77% |
| In–O | 2.072 | 1 | 0.0023 | 0.0024 | 0.0026 | 0.0031 | 0.0040 | 0.0049 | 74% |
| In–O | 2.073 | 1 | 0.0023 | 0.0024 | 0.0026 | 0.0031 | 0.0039 | 0.0049 | 74% |
| In–O | 2.086 | 1 | 0.0024 | 0.0025 | 0.0028 | 0.0032 | 0.0042 | 0.0052 | 73% |
| In–O | 2.117 | 1 | 0.0026 | 0.0027 | 0.0031 | 0.0037 | 0.0048 | 0.0060 | 71% |
| In–O | 2.158 | 1 | 0.0027 | 0.0029 | 0.0034 | 0.0042 | 0.0056 | 0.0071 | 68% |
| In–O | 2.162 | 1 | 0.0027 | 0.0029 | 0.0035 | 0.0043 | 0.0057 | 0.0073 | 68% |
| Sn–O | 2.007 | 1 | 0.0021 | 0.0021 | 0.0022 | 0.0025 | 0.0031 | 0.0038 | 75% |
| Sn–O | 2.009 | 1 | 0.0021 | 0.0022 | 0.0023 | 0.0026 | 0.0032 | 0.0039 | 73% |
| Sn–O | 2.011 | 1 | 0.0021 | 0.0022 | 0.0023 | 0.0026 | 0.0032 | 0.0039 | 73% |
| Sn–O | 2.012 | 1 | 0.0021 | 0.0022 | 0.0023 | 0.0026 | 0.0032 | 0.0040 | 75% |
| Sn–O | 2.013 | 1 | 0.0021 | 0.0021 | 0.0023 | 0.0026 | 0.0032 | 0.0039 | 75% |
| Sn–O | 2.016 | 1 | 0.0022 | 0.0022 | 0.0023 | 0.0026 | 0.0033 | 0.0040 | 75% |
| Sn–O | 2.017 | 1 | 0.0021 | 0.0022 | 0.0023 | 0.0026 | 0.0033 | 0.0040 | 74% |
| Sn–O | 2.018 | 1 | 0.0022 | 0.0022 | 0.0024 | 0.0027 | 0.0033 | 0.0041 | 75% |
| Sn–O | 2.023 | 1 | 0.0022 | 0.0022 | 0.0024 | 0.0027 | 0.0033 | 0.0041 | 73% |
| Sn–O | 2.027 | 1 | 0.0022 | 0.0022 | 0.0024 | 0.0027 | 0.0034 | 0.0042 | 74% |
| Sn–O | 2.034 | 1 | 0.0022 | 0.0022 | 0.0024 | 0.0027 | 0.0034 | 0.0042 | 72% |
| Sn–O | 2.034 | 1 | 0.0022 | 0.0023 | 0.0024 | 0.0028 | 0.0035 | 0.0043 | 71% |
| Sn–O | 2.036 | 1 | 0.0022 | 0.0023 | 0.0025 | 0.0028 | 0.0035 | 0.0044 | 72% |
| Sn–O | 2.036 | 1 | 0.0023 | 0.0023 | 0.0025 | 0.0029 | 0.0036 | 0.0045 | 74% |
| Sn–O | 2.037 | 1 | 0.0022 | 0.0023 | 0.0024 | 0.0028 | 0.0035 | 0.0043 | 74% |
| Sn–O | 2.039 | 1 | 0.0023 | 0.0023 | 0.0025 | 0.0028 | 0.0035 | 0.0044 | 72% |
| Sn–O | 2.042 | 1 | 0.0023 | 0.0024 | 0.0025 | 0.0029 | 0.0037 | 0.0046 | 74% |
| Sn–O | 2.043 | 1 | 0.0023 | 0.0023 | 0.0025 | 0.0029 | 0.0036 | 0.0045 | 74% |
| Sn–O | 2.043 | 1 | 0.0023 | 0.0023 | 0.0025 | 0.0029 | 0.0036 | 0.0045 | 71% |
| Sn–O | 2.044 | 1 | 0.0023 | 0.0023 | 0.0025 | 0.0029 | 0.0036 | 0.0045 | 71% |
| Sn–O | 2.049 | 1 | 0.0023 | 0.0024 | 0.0026 | 0.0030 | 0.0038 | 0.0047 | 70% |
| Sn–O | 2.052 | 1 | 0.0023 | 0.0024 | 0.0026 | 0.0030 | 0.0038 | 0.0047 | 70% |
| Sn–O | 2.055 | 1 | 0.0023 | 0.0024 | 0.0026 | 0.0030 | 0.0038 | 0.0047 | 69% |
| Sn–O | 2.063 | 1 | 0.0025 | 0.0025 | 0.0028 | 0.0033 | 0.0042 | 0.0053 | 70% |
| Sn–O | 2.065 | 1 | 0.0024 | 0.0024 | 0.0027 | 0.0031 | 0.0040 | 0.0049 | 70% |
| Sn–O | 2.065 | 1 | 0.0024 | 0.0024 | 0.0027 | 0.0031 | 0.0040 | 0.0049 | 70% |
| Sn–O | 2.077 | 1 | 0.0024 | 0.0025 | 0.0028 | 0.0032 | 0.0042 | 0.0052 | 70% |
| Sn–O | 2.078 | 1 | 0.0024 | 0.0025 | 0.0028 | 0.0033 | 0.0042 | 0.0052 | 69% |
| Sn–O | 2.078 | 1 | 0.0026 | 0.0026 | 0.0029 | 0.0034 | 0.0044 | 0.0056 | 67% |
| Sn–O | 2.080 | 1 | 0.0025 | 0.0025 | 0.0028 | 0.0033 | 0.0042 | 0.0052 | 68% |
| Sn–O | 2.081 | 1 | 0.0025 | 0.0025 | 0.0028 | 0.0033 | 0.0043 | 0.0054 | 70% |
| Sn–O | 2.088 | 1 | 0.0025 | 0.0026 | 0.0029 | 0.0034 | 0.0044 | 0.0055 | 67% |
| Sn–O | 2.090 | 1 | 0.0025 | 0.0026 | 0.0029 | 0.0034 | 0.0044 | 0.0055 | 66% |
| Sn–O | 2.090 | 1 | 0.0025 | 0.0026 | 0.0029 | 0.0034 | 0.0044 | 0.0055 | 66% |
| Sn–O | 2.091 | 1 | 0.0025 | 0.0026 | 0.0029 | 0.0035 | 0.0045 | 0.0057 | 69% |
| Sn–O | 2.091 | 1 | 0.0025 | 0.0026 | 0.0029 | 0.0034 | 0.0044 | 0.0056 | 66% |
| Sn–O | 2.091 | 1 | 0.0025 | 0.0026 | 0.0029 | 0.0034 | 0.0044 | 0.0055 | 68% |
| Sn–O | 2.094 | 1 | 0.0025 | 0.0026 | 0.0029 | 0.0035 | 0.0045 | 0.0056 | 66% |
| Sn–O | 2.098 | 1 | 0.0026 | 0.0027 | 0.0030 | 0.0036 | 0.0046 | 0.0058 | 69% |
| Sn–O | 2.099 | 1 | 0.0026 | 0.0026 | 0.0030 | 0.0036 | 0.0046 | 0.0058 | 65% |
| Sn–O | 2.106 | 1 | 0.0027 | 0.0028 | 0.0031 | 0.0037 | 0.0049 | 0.0062 | 66% |
| Sn–O | 2.107 | 1 | 0.0026 | 0.0027 | 0.0031 | 0.0037 | 0.0048 | 0.0061 | 64% |
| Sn–O | 2.112 | 1 | 0.0027 | 0.0028 | 0.0032 | 0.0039 | 0.0051 | 0.0064 | 65% |
| Sn–O | 2.119 | 1 | 0.0027 | 0.0028 | 0.0033 | 0.0040 | 0.0052 | 0.0066 | 64% |
| Sn–O | 2.126 | 1 | 0.0028 | 0.0029 | 0.0033 | 0.0040 | 0.0054 | 0.0068 | 63% |
| Sn–O | 2.129 | 1 | 0.0027 | 0.0028 | 0.0033 | 0.0039 | 0.0052 | 0.0066 | 64% |
| Sn–O | 2.166 | 1 | 0.0030 | 0.0032 | 0.0038 | 0.0047 | 0.0063 | 0.0080 | 57% |
| Sn–O | 2.187 | 1 | 0.0031 | 0.0033 | 0.0040 | 0.0050 | 0.0068 | 0.0087 | 54% |
| Na–S | 2.837 | 1 | 0.0067 | 0.0082 | 0.0125 | 0.0175 | 0.0255 | 0.0336 | 36% |
| Na–S | 2.875 | 1 | 0.0072 | 0.0091 | 0.0142 | 0.0201 | 0.0294 | 0.0387 | 34% |
| Na–S | 2.915 | 1 | 0.0077 | 0.0101 | 0.0163 | 0.0233 | 0.0341 | 0.0451 | 34% |
| Na–S | 2.938 | 1 | 0.0080 | 0.0109 | 0.0178 | 0.0254 | 0.0373 | 0.0494 | 31% |
| Na–S | 2.938 | 1 | 0.0068 | 0.0086 | 0.0134 | 0.0189 | 0.0275 | 0.0363 | 25% |
| Na–S | 2.977 | 1 | 0.0069 | 0.0088 | 0.0138 | 0.0195 | 0.0284 | 0.0375 | 20% |
| Na–S | 3.067 | 1 | 0.0104 | 0.0174 | 0.0307 | 0.0448 | 0.0664 | 0.0882 | 9% |
| Na–S | 3.105 | 1 | 0.0087 | 0.0126 | 0.0212 | 0.0305 | 0.0450 | 0.0596 | 16% |
| Na–S | 3.115 | 1 | 0.0090 | 0.0133 | 0.0226 | 0.0327 | 0.0483 | 0.0640 | 16% |
| Na–S | 3.222 | 1 | 0.0096 | 0.0148 | 0.0256 | 0.0372 | 0.0549 | 0.0729 | 6% |
| Na–S | 3.276 | 1 | 0.0114 | 0.0208 | 0.0376 | 0.0552 | 0.0820 | 0.1089 | 0% |
| Na–S | 3.384 | 1 | 0.0103 | 0.0165 | 0.0288 | 0.0420 | 0.0622 | 0.0825 | −2% |
| Cu–S | 2.268 | 1 | 0.0031 | 0.0035 | 0.0048 | 0.0064 | 0.0091 | 0.0119 | 75% |
| Cu–S | 2.309 | 1 | 0.0032 | 0.0036 | 0.0049 | 0.0066 | 0.0093 | 0.0122 | 72% |
| Cu–S | 2.320 | 1 | 0.0035 | 0.0044 | 0.0066 | 0.0092 | 0.0133 | 0.0175 | 67% |
| Cu–S | 2.375 | 1 | 0.0036 | 0.0041 | 0.0060 | 0.0082 | 0.0119 | 0.0156 | 60% |
| Cu–S | 2.398 | 1 | 0.0040 | 0.0049 | 0.0074 | 0.0104 | 0.0151 | 0.0199 | 55% |
| Cu–S | 2.982 | 1 | 0.0064 | 0.0109 | 0.0193 | 0.0281 | 0.0417 | 0.0554 | 3% |
| Ag–S | 2.517 | 1 | 0.0031 | 0.0036 | 0.0052 | 0.0072 | 0.0104 | 0.0136 | 71% |
| Ag–S | 2.545 | 1 | 0.0033 | 0.0038 | 0.0055 | 0.0077 | 0.0111 | 0.0145 | 67% |
| Ag–S | 2.561 | 1 | 0.0034 | 0.0041 | 0.0060 | 0.0084 | 0.0122 | 0.0161 | 63% |
| Ag–S | 3.004 | 1 | 0.0049 | 0.0081 | 0.0141 | 0.0204 | 0.0302 | 0.0401 | 20% |
| In–S | 2.440 | 1 | 0.0021 | 0.0022 | 0.0027 | 0.0035 | 0.0048 | 0.0062 | 77% |
| In–S | 2.446 | 1 | 0.0022 | 0.0023 | 0.0028 | 0.0036 | 0.0049 | 0.0064 | 76% |
| In–S | 2.580 | 1 | 0.0027 | 0.0031 | 0.0042 | 0.0057 | 0.0081 | 0.0106 | 70% |
| In–S | 2.620 | 1 | 0.0030 | 0.0035 | 0.0050 | 0.0068 | 0.0098 | 0.0129 | 65% |
| Cu–Cu | 2.365 | 1 | 0.0024 | 0.0027 | 0.0039 | 0.0054 | 0.0077 | 0.0102 | 71% |
| Cu–Cu | 2.494 | 1 | 0.0031 | 0.0040 | 0.0063 | 0.0090 | 0.0131 | 0.0174 | 52% |
| Cu–Cu | 2.593 | 1 | 0.0037 | 0.0051 | 0.0084 | 0.0122 | 0.0179 | 0.0237 | 47% |
| Cu–Cu | 2.604 | 1 | 0.0037 | 0.0051 | 0.0085 | 0.0122 | 0.0180 | 0.0238 | 43% |
| Cu–Cu | 2.633 | 1 | 0.0047 | 0.0077 | 0.0136 | 0.0199 | 0.0295 | 0.0392 | 55% |
| Cu–Cu | 2.679 | 1 | 0.0047 | 0.0078 | 0.0138 | 0.0202 | 0.0299 | 0.0397 | 48% |
| Cu–Cu | 2.707 | 1 | 0.0042 | 0.0068 | 0.0119 | 0.0174 | 0.0258 | 0.0342 | 22% |
| Cu–Cu | 2.720 | 1 | 0.0042 | 0.0067 | 0.0118 | 0.0171 | 0.0254 | 0.0336 | 22% |
| Cu–Cu | 3.099 | 1 | 0.0072 | 0.0174 | 0.0331 | 0.0492 | 0.0734 | 0.0977 | −19% |
| Cu–Ag | 2.508 | 1 | 0.0022 | 0.0027 | 0.0042 | 0.0058 | 0.0085 | 0.0112 | 69% |
| Cu–Ag | 2.593 | 1 | 0.0025 | 0.0033 | 0.0053 | 0.0075 | 0.0110 | 0.0146 | 57% |
| Cu–Ag | 2.641 | 1 | 0.0030 | 0.0043 | 0.0072 | 0.0104 | 0.0153 | 0.0203 | 58% |
| Cu–Ag | 2.676 | 1 | 0.0032 | 0.0048 | 0.0083 | 0.0120 | 0.0178 | 0.0236 | 53% |
| Cu–Ag | 2.711 | 1 | 0.0031 | 0.0043 | 0.0073 | 0.0106 | 0.0155 | 0.0206 | 50% |
| Cu–Ag | 2.726 | 1 | 0.0036 | 0.0055 | 0.0096 | 0.0140 | 0.0208 | 0.0276 | 54% |
| Cu–Ag | 2.743 | 1 | 0.0038 | 0.0062 | 0.0110 | 0.0161 | 0.0239 | 0.0317 | 53% |
| Cu–Ag | 2.766 | 1 | 0.0044 | 0.0080 | 0.0145 | 0.0214 | 0.0318 | 0.0422 | 50% |
| Cu–Ag | 2.786 | 1 | 0.0040 | 0.0068 | 0.0122 | 0.0179 | 0.0265 | 0.0353 | 44% |
| Cu–Ag | 2.818 | 1 | 0.0035 | 0.0055 | 0.0096 | 0.0140 | 0.0207 | 0.0275 | 35% |
| Cu–Ag | 3.150 | 1 | 0.0049 | 0.0100 | 0.0186 | 0.0274 | 0.0409 | 0.0543 | 14% |
| In–Ag | 2.712 | 1 | 0.0020 | 0.0027 | 0.0045 | 0.0065 | 0.0095 | 0.0126 | 72% |
| In–Ag | 2.733 | 1 | 0.0021 | 0.0028 | 0.0047 | 0.0067 | 0.0099 | 0.0131 | 65% |
| In–Ag | 2.758 | 1 | 0.0023 | 0.0033 | 0.0057 | 0.0082 | 0.0121 | 0.0160 | 65% |
| In–Ag | 2.831 | 1 | 0.0024 | 0.0037 | 0.0065 | 0.0094 | 0.0139 | 0.0184 | 58% |
| In–Ag | 2.967 | 1 | 0.0030 | 0.0054 | 0.0099 | 0.0145 | 0.0216 | 0.0287 | 46% |
| In–Ag | 3.027 | 1 | 0.0032 | 0.0063 | 0.0116 | 0.0172 | 0.0255 | 0.0339 | 40% |

Where a shell is narrow, a measurement sees its thermal σ² and the static variance of its lengths added together. By kind, and split at any gap of over 0.2 Å, these are:

| Pair | Contacts in the primitive cell | Mean length (Å) | Static variance (Å²) | Thermal σ² at 20 K (Å²) | At 300 K | Range of lengths (Å) | Range of σ² at 300 K |
| --- | --- | --- | --- | --- | --- | --- | --- |
| Li–O | 18 | 1.939 | 0.0031 | 0.0074 | 0.0098 | 1.879 to 2.058 | 0.0077 to 0.0156 |
| Li–S | 2 | 2.511 | 0.0004 | 0.0090 | 0.0160 | 2.491 to 2.532 | 0.0153 to 0.0167 |
| Na–O | 12 | 2.476 | 0.0053 | 0.0078 | 0.0210 | 2.367 to 2.575 | 0.0128 to 0.0302 |
| Cu–O | 6 | 2.011 | 0.0007 | 0.0034 | 0.0060 | 1.972 to 2.050 | 0.0044 to 0.0083 |
| Ag–O from 2.21 Å | 2 | 2.276 | 0.0048 | 0.0035 | 0.0069 | 2.206 to 2.345 | 0.0050 to 0.0088 |
| Ag–O from 2.58 Å | 1 | 2.579 | 0.0000 | 0.0049 | 0.0185 | 2.579 to 2.579 | 0.0185 to 0.0185 |
| In–O | 8 | 2.098 | 0.0016 | 0.0024 | 0.0034 | 2.056 to 2.162 | 0.0029 to 0.0043 |
| Sn–O | 48 | 2.066 | 0.0017 | 0.0024 | 0.0032 | 2.007 to 2.187 | 0.0025 to 0.0050 |
| Na–S | 12 | 3.054 | 0.0270 | 0.0086 | 0.0306 | 2.837 to 3.384 | 0.0175 to 0.0552 |
| Cu–S from 2.27 Å | 5 | 2.334 | 0.0022 | 0.0035 | 0.0082 | 2.268 to 2.398 | 0.0064 to 0.0104 |
| Cu–S from 2.98 Å | 1 | 2.982 | 0.0000 | 0.0064 | 0.0281 | 2.982 to 2.982 | 0.0281 to 0.0281 |
| Ag–S from 2.52 Å | 3 | 2.541 | 0.0003 | 0.0033 | 0.0078 | 2.517 to 2.561 | 0.0072 to 0.0084 |
| Ag–S from 3.00 Å | 1 | 3.004 | 0.0000 | 0.0049 | 0.0204 | 3.004 to 3.004 | 0.0204 to 0.0204 |
| In–S | 4 | 2.522 | 0.0064 | 0.0025 | 0.0049 | 2.440 to 2.620 | 0.0035 to 0.0068 |
| Cu–Cu from 2.37 Å | 8 | 2.599 | 0.0125 | 0.0038 | 0.0142 | 2.365 to 2.720 | 0.0054 to 0.0202 |
| Cu–Cu from 3.10 Å | 1 | 3.099 | 0.0000 | 0.0072 | 0.0492 | 3.099 to 3.099 | 0.0492 to 0.0492 |
| Cu–Ag from 2.51 Å | 10 | 2.697 | 0.0081 | 0.0033 | 0.0130 | 2.508 to 2.818 | 0.0058 to 0.0214 |
| Cu–Ag from 3.15 Å | 1 | 3.150 | 0.0000 | 0.0049 | 0.0274 | 3.150 to 3.150 | 0.0274 to 0.0274 |
| In–Ag | 6 | 2.838 | 0.0143 | 0.0025 | 0.0104 | 2.712 to 3.027 | 0.0065 to 0.0172 |

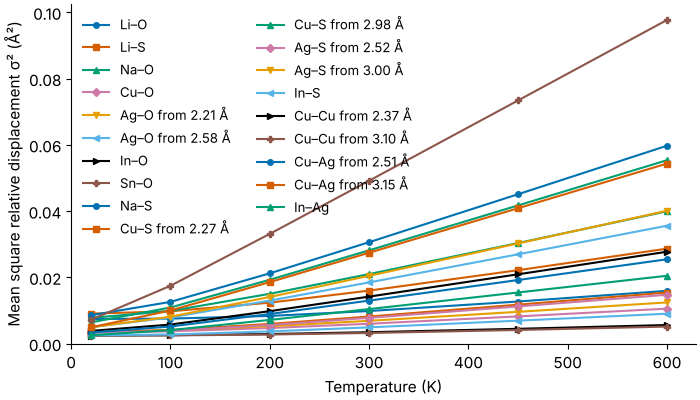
The mean σ² of each kind of near contact in S7. A stiff bond has a small value that rises slowly.

#### Pair distribution

Every pair within 13.5 Å adds a Gaussian of variance σ² at its distance. With ρᵢⱼ(r) the pairs of two elements per Å and per atom, each counted from both of its atoms, ρ the atoms per Å³ and w an element's weight, G(r) = Σ wᵢ·wⱼ·ρᵢⱼ(r)/(⟨w⟩²·r) − 4πr·ρ. Here ρ = 1/14.035. For X-rays w is taken as the atomic number, and for neutrons it is the natural element's scattering length in pymatgen's table. That length is negative for Li, whose pairs with the other elements give negative peaks. At 300 K, in 1/Å²:

| r (Å) | X-rays | neutrons |
| --- | --- | --- |
| 1.20 | −1.07 | −1.07 |
| 1.30 | −1.16 | −1.16 |
| 1.40 | −1.25 | −1.25 |
| 1.50 | −1.34 | −1.34 |
| 1.60 | −1.43 | −1.44 |
| 1.70 | −1.52 | −1.57 |
| 1.80 | −1.57 | −1.86 |
| 1.90 | −1.37 | −1.55 |
| 2.00 | 1.65 | 4.11 |
| 2.10 | 2.12 | 4.82 |
| 2.20 | −0.90 | −0.28 |
| 2.30 | −1.42 | −1.16 |
| 2.40 | −1.02 | −0.94 |
| 2.50 | −0.32 | −0.63 |
| 2.60 | 0.58 | −0.03 |
| 2.70 | 1.17 | 0.73 |
| 2.80 | 0.58 | 0.72 |
| 2.90 | −0.26 | 1.55 |
| 3.00 | 0.29 | 2.19 |
| 3.10 | 3.67 | 1.78 |
| 3.20 | 0.08 | −0.54 |
| 3.30 | −0.64 | −0.89 |
| 3.40 | −0.04 | −0.75 |
| 3.50 | 0.93 | −0.68 |
| 3.60 | 2.46 | −0.21 |
| 3.70 | 2.02 | 0.50 |
| 3.80 | 1.06 | 1.01 |
| 3.90 | −0.24 | 0.26 |
| 4.00 | −1.51 | −0.79 |
| 4.10 | −1.84 | −0.94 |
| 4.20 | −1.87 | −1.17 |
| 4.30 | −2.02 | −1.34 |
| 4.40 | −2.14 | −1.38 |
| 4.50 | −2.00 | −1.42 |
| 4.60 | −1.50 | −1.15 |
| 4.70 | −0.51 | −0.12 |
| 4.80 | 0.25 | 0.53 |
| 4.90 | 0.50 | 0.59 |
| 5.00 | 0.20 | 0.31 |
| 5.10 | −0.15 | 0.20 |
| 5.20 | 0.46 | 0.96 |
| 5.30 | 3.51 | 2.58 |
| 5.40 | 4.51 | 2.74 |
| 5.50 | 1.11 | 0.84 |
| 5.60 | −0.30 | −0.46 |
| 5.70 | −0.64 | −1.00 |
| 5.80 | −0.73 | −0.99 |
| 5.90 | −0.83 | −0.89 |
| 6.00 | −1.19 | −1.12 |
| 6.10 | −0.99 | −1.16 |
| 6.20 | 0.04 | −0.42 |
| 6.30 | −0.12 | 0.42 |
| 6.40 | 0.55 | 1.27 |
| 6.50 | 1.16 | 1.78 |
| 6.60 | 0.41 | 1.27 |
| 6.70 | −0.83 | −0.13 |
| 6.80 | −1.34 | −0.94 |
| 6.90 | −0.79 | −1.05 |
| 7.00 | 0.16 | −0.76 |
| 7.10 | 0.63 | −0.24 |
| 7.20 | 0.23 | −0.28 |
| 7.30 | −0.70 | −1.14 |
| 7.40 | −1.58 | −1.90 |
| 7.50 | −2.15 | −2.16 |
| 7.60 | −2.30 | −2.01 |
| 7.70 | −1.92 | −1.39 |
| 7.80 | −1.09 | −0.05 |
| 7.90 | −0.53 | 1.33 |
| 8.00 | −0.52 | 1.77 |

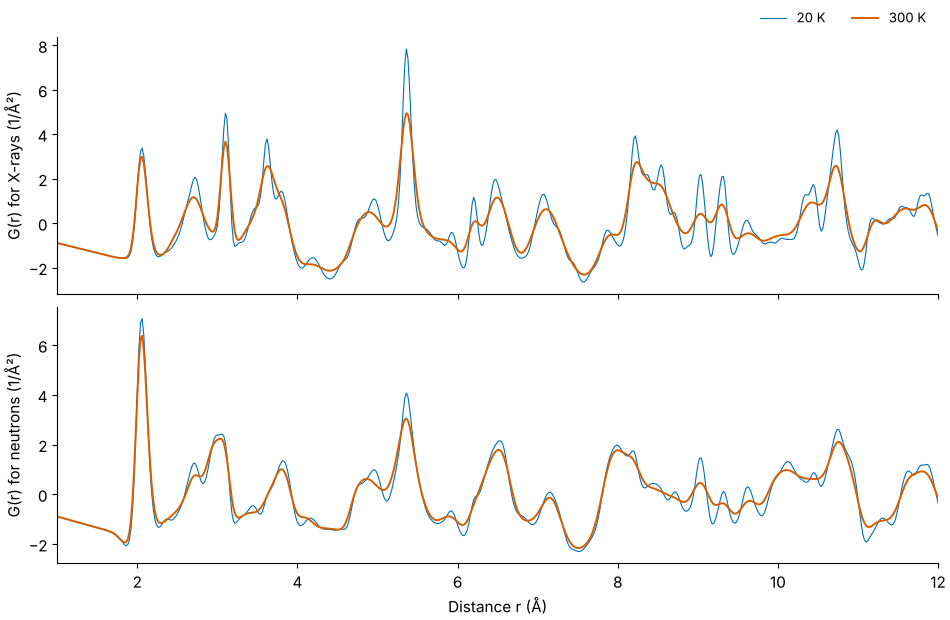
The reduced pair distribution function of S7 at 20 and 300 K, weighted for X-rays and for neutrons. The peaks' widths come from harmonic vibration alone, with no instrument's blur.

#### Kinetic energies and isotopes

An atom's kinetic energy K is half of its share of every mode's energy, and its mean force constant is its mass times its mean square angular frequency. K exceeds the classical 3kT/2 by an amount that, when hot, goes as the force constant over the mass, so among one element's sites the stiffest draws the heavy isotopes most. Modes too soft to count elsewhere are given their classical energy here. For a nominal isotope one unit heavier than the element's mean mass m, whether or not it has one, ln β = (K/kT − 3/2)/(m + 1), to first order in the mass. For the first site below at 300 K that is (49.942/25.852 − 1.5)/(6.94 + 1) = 54.39×10⁻³. Between two phases at equilibrium the difference of their 1000 ln β is the vibrational part of the fractionation, per thousand. In the heaviest elements the nucleus's size matters more.

| Element | Atoms | Nearest neighbour (Å) | K at 20 K (meV) | K at 300 K | K at 600 K | Force constant (N/m) | 1000 ln β at 300 K | At 600 K |
| --- | --- | --- | --- | --- | --- | --- | --- | --- |
| Li | 1 | 1.902 | 35.253 | 49.942 | 83.470 | 66 | 54.39 | 14.41 |
| Li | 1 | 1.895 | 36.121 | 49.990 | 83.465 | 66 | 54.62 | 14.39 |
| Li | 1 | 1.879 | 39.048 | 51.988 | 84.606 | 79 | 64.36 | 17.17 |
| Li | 1 | 1.888 | 36.361 | 50.623 | 83.853 | 71 | 57.71 | 15.34 |
| Li | 1 | 1.903 | 37.145 | 50.534 | 83.758 | 70 | 57.27 | 15.11 |
| Li | 1 | 1.882 | 38.400 | 51.562 | 84.363 | 77 | 62.28 | 16.58 |
| O | 1 | 1.935 | 43.989 | 55.079 | 86.336 | 229 | 37.09 | 9.99 |
| O | 1 | 1.996 | 40.874 | 52.986 | 85.143 | 197 | 32.33 | 8.63 |
| O | 1 | 1.913 | 43.151 | 54.543 | 86.033 | 221 | 35.87 | 9.64 |
| O | 1 | 2.072 | 42.943 | 54.707 | 86.168 | 225 | 36.25 | 9.80 |
| O | 1 | 1.967 | 40.853 | 53.368 | 85.396 | 204 | 33.20 | 8.92 |
| O | 1 | 1.895 | 42.915 | 55.061 | 86.402 | 232 | 37.05 | 10.06 |
| O | 1 | 1.888 | 42.640 | 54.678 | 86.161 | 225 | 36.18 | 9.79 |
| O | 1 | 1.882 | 43.389 | 55.188 | 86.459 | 233 | 37.34 | 10.13 |
| O | 1 | 1.888 | 42.307 | 54.337 | 85.953 | 219 | 35.41 | 9.55 |
| O | 1 | 2.050 | 40.763 | 52.735 | 84.982 | 193 | 31.76 | 8.45 |
| O | 1 | 2.056 | 41.686 | 54.037 | 85.804 | 215 | 34.72 | 9.38 |
| O | 1 | 2.014 | 40.554 | 52.986 | 85.165 | 198 | 32.33 | 8.66 |
| O | 1 | 1.946 | 42.821 | 54.253 | 85.857 | 216 | 35.21 | 9.44 |
| O | 1 | 1.971 | 41.481 | 53.371 | 85.359 | 203 | 33.21 | 8.88 |
| O | 1 | 1.934 | 42.396 | 53.961 | 85.690 | 212 | 34.55 | 9.25 |
| O | 1 | 2.073 | 42.973 | 54.638 | 86.120 | 224 | 36.09 | 9.74 |
| O | 1 | 2.003 | 39.848 | 52.591 | 84.944 | 192 | 31.43 | 8.41 |
| O | 1 | 1.903 | 42.351 | 54.652 | 86.161 | 225 | 36.12 | 9.79 |
| O | 1 | 1.894 | 42.634 | 54.723 | 86.192 | 226 | 36.28 | 9.83 |
| O | 1 | 1.879 | 43.307 | 55.087 | 86.398 | 231 | 37.11 | 10.06 |
| O | 1 | 1.902 | 42.404 | 54.406 | 85.992 | 220 | 35.56 | 9.60 |
| O | 1 | 2.086 | 41.633 | 53.501 | 85.443 | 205 | 33.50 | 8.97 |
| O | 1 | 2.058 | 41.560 | 53.852 | 85.688 | 212 | 34.30 | 9.25 |
| O | 1 | 2.030 | 40.408 | 52.936 | 85.141 | 197 | 32.22 | 8.63 |
| Na | 1 | 2.367 | 15.035 | 40.885 | 78.623 | 39 | 3.40 | 0.86 |
| Na | 1 | 2.368 | 13.866 | 40.630 | 78.494 | 34 | 2.99 | 0.76 |
| Na | 1 | 2.419 | 14.760 | 40.919 | 78.641 | 40 | 3.45 | 0.87 |
| Na | 1 | 2.396 | 13.956 | 40.635 | 78.496 | 34 | 2.99 | 0.76 |
| S | 1 | 2.446 | 21.090 | 42.976 | 79.703 | 110 | 4.91 | 1.26 |
| S | 1 | 2.268 | 20.381 | 42.673 | 79.545 | 102 | 4.56 | 1.16 |
| S | 1 | 2.440 | 21.011 | 42.939 | 79.684 | 109 | 4.87 | 1.24 |
| S | 1 | 2.309 | 19.600 | 42.361 | 79.381 | 93 | 4.19 | 1.07 |
| Cu | 1 | 2.014 | 13.490 | 40.597 | 78.479 | 94 | 1.09 | 0.28 |
| Cu | 1 | 1.972 | 12.502 | 40.572 | 78.472 | 93 | 1.08 | 0.27 |
| Cu | 1 | 2.050 | 12.510 | 40.417 | 78.387 | 84 | 0.98 | 0.25 |
| Cu | 1 | 2.030 | 13.351 | 40.534 | 78.446 | 90 | 1.05 | 0.27 |
| Cu | 1 | 1.980 | 12.549 | 40.560 | 78.465 | 92 | 1.07 | 0.27 |
| Cu | 1 | 2.021 | 12.958 | 40.587 | 78.476 | 93 | 1.08 | 0.28 |
| Ag | 1 | 2.206 | 10.146 | 39.939 | 78.145 | 101 | 0.41 | 0.10 |
| Ag | 1 | 2.561 | 8.644 | 39.585 | 77.963 | 70 | 0.29 | 0.07 |
| Ag | 1 | 2.345 | 10.129 | 39.854 | 78.099 | 93 | 0.38 | 0.10 |
| Ag | 1 | 2.545 | 8.971 | 39.663 | 78.002 | 77 | 0.31 | 0.08 |
| In | 1 | 2.162 | 12.023 | 40.324 | 78.342 | 144 | 0.52 | 0.13 |
| In | 1 | 2.056 | 14.499 | 41.317 | 78.873 | 243 | 0.85 | 0.22 |
| In | 1 | 2.158 | 12.312 | 40.378 | 78.369 | 149 | 0.53 | 0.14 |
| In | 1 | 2.058 | 14.665 | 41.385 | 78.910 | 250 | 0.87 | 0.23 |
| Sn | 1 | 2.023 | 20.150 | 43.343 | 79.945 | 457 | 1.48 | 0.39 |
| Sn | 1 | 2.013 | 19.813 | 43.226 | 79.883 | 445 | 1.44 | 0.38 |
| Sn | 1 | 2.037 | 20.170 | 43.415 | 79.984 | 465 | 1.50 | 0.39 |
| Sn | 1 | 2.009 | 19.501 | 43.104 | 79.820 | 433 | 1.40 | 0.37 |
| Sn | 1 | 2.017 | 20.135 | 43.364 | 79.957 | 460 | 1.48 | 0.39 |
| Sn | 1 | 2.007 | 19.733 | 43.210 | 79.876 | 444 | 1.43 | 0.37 |
| Sn | 1 | 2.036 | 20.061 | 43.378 | 79.965 | 461 | 1.49 | 0.39 |
| Sn | 1 | 2.011 | 19.566 | 43.154 | 79.849 | 439 | 1.41 | 0.37 |

### Limits

As a test, six supercells were drawn from the harmonic phonons' own distribution of displacements, with zero-point motion. This is the rms force that the harmonic constants miss in them, as a share of the whole, at the first of 100, 300 and 600 K where it passes 40%. The test's supercell is smaller than the phonons', and has harmonic constants of its own. A large share need not shift an element's mean frequency much.

| T (K) | All atoms of S7 | Li | O | Na | S | Cu | Ag | In | Sn |
| --- | --- | --- | --- | --- | --- | --- | --- | --- | --- |
| 600 | 33% | 38% | 29% | 46% | 40% | 52% | 49% | 32% | 27% |

The motion is harmonic, so the peaks are symmetric. These values have no error bar of their own. For Cu in S7 52% of the rms force isn't harmonic at 600 K, so that element's motion is rough from there. No separate long-range electric term is added to the phonons, so the splitting of longitudinal from transverse optical modes is missing at Γ and rough near it. Neutrons are strongly absorbed by natural In, and that absorption is left out.

## Optical properties of Na2Li3In2Cu3Ag2Sn4S2O12 in polymorph S7

It is one ordered structure, in space group P1.

#### Set-up

The cell has 60 atoms, and these vectors in Å, which fix the axes x, y and z and all fractional coordinates: a₁ = (8.9873, -0.0134, -0.0172); a₂ = (-3.2761, 8.7802, -0.0003); a₃ = (-0.3456, -0.1419, 10.7151). The ground state is that of r²SCAN+rVV10 in VASP, at 600 eV on a 2×2×2 mesh, with 520 valence electrons.

```
       N       E                     dE             d eps       ncg     rms          rms(c)
DAV:   1    -0.714340596354E+03   -0.71434E+03   -0.12401E+01  8848   0.335E+01    0.993E+00
DAV:   2    -0.714030058518E+03    0.31054E+00   -0.62357E+00  8720   0.334E+01    0.672E+00
DAV:   3    -0.713796186176E+03    0.23387E+00   -0.15996E+00  8984   0.132E+01    0.289E+00
DAV:   4    -0.713801986547E+03   -0.58004E-02   -0.55779E-01  9296   0.656E+00    0.231E+00
DAV:   5    -0.713819079254E+03   -0.17093E-01   -0.27421E-01  8640   0.397E+00    0.157E+00
DAV:   6    -0.713823101964E+03   -0.40227E-02   -0.96344E-02  9152   0.231E+00    0.116E+00
DAV:   7    -0.713825874071E+03   -0.27721E-02   -0.45093E-02  9056   0.144E+00    0.533E-01
DAV:   8    -0.713826322597E+03   -0.44853E-03   -0.21658E-02  7968   0.106E+00    0.206E-01
DAV:   9    -0.713827704812E+03   -0.13822E-02   -0.16878E-02  8024   0.519E-01    0.278E-01
DAV:  10    -0.713827987783E+03   -0.28297E-03   -0.32682E-03  7568   0.256E-01    0.180E-01
DAV:  11    -0.713828019272E+03   -0.31489E-04   -0.10954E-03  6504   0.178E-01    0.117E-01
DAV:  12    -0.713828004024E+03    0.15248E-04   -0.37305E-04  5400   0.187E-01    0.845E-02
DAV:  13    -0.713827988478E+03    0.15546E-04   -0.13505E-04  4840   0.891E-02
   1 F= -.71382799E+03 E0= -.71382799E+03  d E =-.201900E-64
```

Its density was then held while many empty bands were found on other meshes. ε₂ is the sum of the squared dipoles of all the vertical transitions at each energy, broadened by Gaussians of 0.1 eV, since tetrahedra need too much memory in so large a cell. This treats electrons and holes as independent, so it has no excitons, no local fields and no transitions that need a phonon. These are the optical run's main settings.

```
ENCUT = 600
NBANDS = 500
ISMEAR = 0
SIGMA = 0.1
METAGGA = R2SCAN
LUSE_VDW = True
BPARAM = 11.95
CPARAM = 0.0093
ICHARG = 11
LOPTICS = True
OMEGAMAX = 120
NEDOS = 12001
CSHIFT = 1e-06
```

#### Convergence

On the 2×2×1 mesh VASP's real part begins with the static tensor:

```
  frequency dependent      REAL DIELECTRIC FUNCTION (independent particle, no local field effects) density-density
     E(ev)        X           Y           Z
    0.000000    5.410621    6.566894   10.262922
```

On the 3×3×2 mesh VASP's real part begins with the static tensor:

```
  frequency dependent      REAL DIELECTRIC FUNCTION (independent particle, no local field effects) density-density
     E(ev)        X           Y           Z
    0.000000    5.341129    6.198631    8.480046
```

| Mesh | Distinct points | Bands | Complete to (eV) | Least direct gap (eV) | ε₁(0) along x | Along y | Along z | Mean |
| --- | --- | --- | --- | --- | --- | --- | --- | --- |
| 2×2×1 | 4 | 512 | 23.7 | 0.809 | 5.409 | 6.567 | 10.252 | 7.409 |
| 3×3×2 | 10 | 512 | 23.58 | 0.827 | 5.340 | 6.197 | 8.463 | 6.667 |

A run is complete up to its top band's lowest level, measured from the valence top. VASP rounds the number of bands up to suit its processors, so two meshes can have unlike numbers. The finer mesh is the one used from here on. As a check, the static limit was also summed directly from the dipoles at the mesh's points, as ε = 1 + (8π e²/V) Σ w r²/ΔE, where r² is the squared dipole as a mean over x, y and z, with e² = 14.400 eV Å, V = 845.00 Å³ and w each point's weight with its spins. That gives 6.669, against 6.673 from VASP. Up to 21 eV, where both runs are complete, this sum is 7.290 on the coarser mesh and 6.553 on the finer. The table shows how this sum and the oscillator strengths build up with the transitions' energy.

| Up to (eV) | ε₁(0) so far | Electrons' worth of strength |
| --- | --- | --- |
| 1 | 1.112 | 0.06 |
| 2 | 2.470 | 2.19 |
| 3 | 3.225 | 5.03 |
| 4 | 3.759 | 9.08 |
| 5 | 4.272 | 15.40 |
| 6 | 4.683 | 22.99 |
| 7 | 5.023 | 31.77 |
| 8 | 5.304 | 41.43 |
| 10 | 5.770 | 64.42 |
| 12 | 6.067 | 86.08 |
| 14 | 6.246 | 104.49 |
| 16 | 6.383 | 123.38 |
| 18 | 6.473 | 139.12 |
| 20 | 6.530 | 151.64 |
| 22 | 6.573 | 163.19 |
| 24 | 6.602 | 172.70 |
| 26 | 6.621 | 179.80 |
| 28 | 6.631 | 184.19 |
| 30 | 6.637 | 187.63 |
| all | 6.669 | 216.89 |

A complete set of bands would give about the cell's 520 electrons, so 303 are missing, all in transitions above 23.58 eV. One electron's strength at the energy ΔE adds (4π e² ħ²/mV)/ΔE² = 1.63 eV²/ΔE² to the static permittivity. So the permittivity here is too low, by at most 303 × 1.63/23.58² = 0.89, and by less as far as those transitions lie higher.

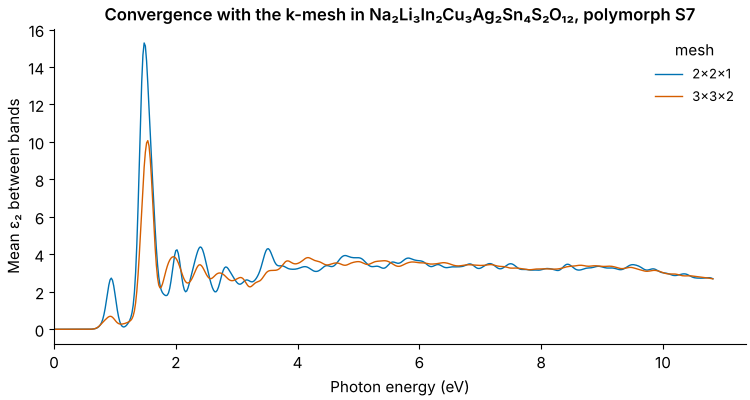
The mean ε₂ of transitions between bands on each k-mesh, as calculated, with no shift and no further smoothing.

#### The gap

The band edges were sought on the finer mesh and in a further run at the held density, at Γ and at the band edges' own points. These are VASP's levels in eV round the gap, where the edges and the least direct gap lie.

```
 k-point     2 :       0.0000    0.0000    0.0000
  band No.  band energies     occupation
    259       4.3497      2.00000
    260       4.6435      2.00000
    261       5.5931      0.00000
    262       6.1006      0.00000
 k-point     1 :       0.3333    0.0000    0.0000
  band No.  band energies     occupation
    259       4.3624      2.00000
    260       4.6051      2.00000
    261       5.4321      0.00000
    262       6.0756      0.00000
```

So r²SCAN+rVV10 has the valence top at Γ and the conduction bottom at (0.333, 0, 0), and its gap is 5.4321 − 4.6435 = 0.789 eV. The least direct gap is 0.827 eV, at (0.333, 0, 0).

A semilocal functional tends to make gaps too narrow, so the levels were calculated again in the hybrid HSE06. A gap needs fewer k-points than a spectrum does. It was run at 500 eV on a 2×2×1 mesh, with the band edges' own points added at no weight where the mesh lacks them. r²SCAN was run first with the same settings and no rVV10, to give the starting orbitals and a gap to compare with.

```
 k-point     1 :       0.0000    0.0000    0.0000
  band No.  band energies     occupation
    259       4.3692      2.00000
    260       4.6774      2.00000
    261       5.6424      0.00000
    262       6.1209      0.00000
 k-point     2 :       0.5000    0.0000    0.0000
  band No.  band energies     occupation
    259       4.3800      2.00000
    260       4.6273      2.00000
    261       5.4401      0.00000
    262       6.0928      0.00000
```

Its gap is 5.4401 − 4.6774 = 0.763 eV, and its least direct gap among these few points 0.813 eV. The hybrid then took these settings and cycles.

```
ENCUT = 500
NBANDS = 288
GGA = PE
LHFCALC = True
HFSCREEN = 0.20787
PRECFOCK = Fast
```

```
       N       E                     dE             d eps       ncg     rms          rms(c)
DAV:   1    -0.360562004053E+03   -0.36056E+03   -0.64490E+00  4992   0.225E+01    0.333E+00
DAV:   2    -0.360715120107E+03   -0.15312E+00   -0.31717E+00  5088   0.136E+01    0.438E+00
DAV:   3    -0.360758891275E+03   -0.43771E-01   -0.48444E-01  5296   0.409E+00    0.381E+00
DAV:   4    -0.360758706044E+03    0.18523E-03   -0.11329E-01  4480   0.211E+00    0.235E+00
DAV:   5    -0.360757359733E+03    0.13463E-02   -0.27220E-02  4224   0.106E+00    0.192E+00
DAV:   6    -0.360757170517E+03    0.18922E-03   -0.15877E-02  3952   0.739E-01    0.126E+00
DAV:   7    -0.360756547679E+03    0.62284E-03   -0.19985E-03  2096   0.488E-01    0.979E-01
DAV:   8    -0.360756118500E+03    0.42918E-03   -0.10580E-03  1920   0.482E-01
   1 F= -.36075612E+03 E0= -.36075612E+03  d E =-.147840E-33
```

These are its levels at every point that was run.

```
 k-point     1 :       0.0000    0.0000    0.0000
  band No.  band energies     occupation
    259       3.8658      2.00000
    260       4.3595      2.00000
    261       5.8133      0.00000
    262       6.2674      0.00000
 k-point     2 :       0.5000    0.0000    0.0000
  band No.  band energies     occupation
    259       3.8831      2.00000
    260       4.2946      2.00000
    261       5.5951      0.00000
    262       6.2462      0.00000
 k-point     3 :       0.0000    0.5000    0.0000
  band No.  band energies     occupation
    259       3.6380      2.00000
    260       4.1937      2.00000
    261       6.0911      0.00000
    262       6.2550      0.00000
 k-point     4 :       0.5000    0.5000    0.0000
  band No.  band energies     occupation
    259       3.6761      2.00000
    260       4.2190      2.00000
    261       5.9934      0.00000
    262       6.2461      0.00000
 k-point     5 :       0.3333    0.0000    0.0000
  band No.  band energies     occupation
    259       3.8810      2.00000
    260       4.3099      2.00000
    261       5.6309      0.00000
    262       6.2479      0.00000
```

The valence top lies at Γ and the conduction bottom at (0.5, 0, 0), so the gap is 5.5951 − 4.3595 = 1.236 eV. Among these points the least direct gap is 1.300 eV, at (0.5, 0, 0). At the same settings the hybrid thus changes the gap by +0.473 eV. Those settings, with no rVV10, a lower cutoff and fewer points, take the gap from r²SCAN+rVV10's 0.789 to 0.763 eV, which no error bar here covers. Against the gap of the spectrum's own bands, HSE06's lies 1.2356 − 0.7886 = 0.4470 eV higher. Moving all their empty levels up by that puts their least direct gap at 0.827 + 0.447 = 1.27 eV.

For an error bar both were run again on a 1×1×1 mesh. First r²SCAN, then HSE06:

```
 k-point     1 :       0.0000    0.0000    0.0000
  band No.  band energies     occupation
    259       4.3834      2.00000
    260       4.6825      2.00000
    261       5.6478      0.00000
    262       6.1326      0.00000
 k-point     2 :       0.3333    0.0000    0.0000
  band No.  band energies     occupation
    259       4.3961      2.00000
    260       4.6442      2.00000
    261       5.4809      0.00000
    262       6.1075      0.00000
```

```
 k-point     1 :       0.0000    0.0000    0.0000
  band No.  band energies     occupation
    259       3.8590      2.00000
    260       4.3382      2.00000
    261       5.8473      0.00000
    262       6.2914      0.00000
 k-point     2 :       0.3333    0.0000    0.0000
  band No.  band energies     occupation
    259       3.8822      2.00000
    260       4.2995      2.00000
    261       5.6327      0.00000
    262       6.2669      0.00000
```

Here the gaps are 5.4809 − 4.6825 = 0.798 eV and 5.6327 − 4.3382 = 1.295 eV, so the hybrid's change is +0.496 eV. HSE06's gaps on the two meshes differ by |1.2356 − 1.2945| = 0.0589 eV.

Heavy atoms' orbitals make up part of the band edges, so r²SCAN was also run with spinors and spin–orbit coupling, self-consistently on a 2×2×1 mesh with the band edges' own points added. Without the coupling it gave edges that are already printed above. These are the edges with it, where each level holds one electron.

```
 k-point     1 :       0.0000    0.0000    0.0000
  band No.  band energies     occupation
    517       4.3725      1.00000
    518       4.3725      1.00000
    519       4.6770      1.00000
    520       4.6770      1.00000
    521       5.6420      0.00000
    522       5.6420      0.00000
    523       6.1178      0.00000
    524       6.1178      0.00000
 k-point     2 :       0.5000    0.0000    0.0000
  band No.  band energies     occupation
    517       4.3830      1.00000
    518       4.3830      1.00000
    519       4.6276      1.00000
    520       4.6276      1.00000
    521       5.4397      0.00000
    522       5.4397      0.00000
    523       6.0904      0.00000
    524       6.0904      0.00000
```

The gap goes from 5.4401 − 4.6774 = 0.763 eV to 5.4397 − 4.6770 = 0.763 eV, a change of 0.000 eV. Added to HSE06's gap, that gives 1.24 eV. The spectrum below leaves the coupling out.

#### Which transitions are allowed

A transition's oscillator strength along an axis is f = ΔE |r|² / (ħ²/2m), with r the dipole between its two states, read from VASP's file WAVEDER. It is added up over degenerate levels, for one spin. ħ²/2m is 3.810 eV Å². Here and below, physical constants are CODATA's. V1 is the highest filled band and C1 the lowest empty one. Here a transition counts as allowed if f reaches 0.05 along some axis, as forbidden if it stays under 0.001, and as weak in between. These are the lowest at the points of the further run, among those from at most the 11 highest filled bands to at most the 7 lowest empty ones, with r²SCAN+rVV10's own energies.

At (0.333, 0, 0):

| ΔE (eV) | From | To | r² along x, y, z (Å²) | f along x | f along y | f along z | Kind |
| --- | --- | --- | --- | --- | --- | --- | --- |
| 0.827 | V1 (Cu d 43%, In p 12% and Cu p 10%) | C1 (O p 19%, In s 17%, O s 16%, Sn s 12% and Cu d 10%) | 0.0343, 0.5961, 0.4190 | 0.0074 | 0.1294 | 0.0910 | allowed |
| 1.070 | V2 (Cu d 55% and S p 12%) | C1 (O p 19%, In s 17%, O s 16%, Sn s 12% and Cu d 10%) | 0.0436, 0.0385, 0.0054 | 0.0122 | 0.0108 | 0.0015 | weak |
| 1.317 | V3 (Cu d 73%) | C1 (O p 19%, In s 17%, O s 16%, Sn s 12% and Cu d 10%) | 0.1508, 0.0690, 0.0207 | 0.0521 | 0.0238 | 0.0072 | allowed |
| 1.395 | V4 (Cu d 67% and S p 10%) | C1 (O p 19%, In s 17%, O s 16%, Sn s 12% and Cu d 10%) | 0.0002, 0.0038, 0.0071 | 0.0001 | 0.0014 | 0.0026 | weak |
| 1.443 | V5 (Cu d 66% and S p 10%) | C1 (O p 19%, In s 17%, O s 16%, Sn s 12% and Cu d 10%) | 0.1210, 0.0311, 0.0327 | 0.0458 | 0.0118 | 0.0124 | weak |
| 1.470 | V1 (Cu d 43%, In p 12% and Cu p 10%) | C2 (Cu p 21%, Cu d 17% and In s 10%) | 0.0728, 0.0690, 10.9989 | 0.0281 | 0.0266 | 4.2451 | allowed |
| 1.672 | V6 (Cu d 82%) | C1 (O p 19%, In s 17%, O s 16%, Sn s 12% and Cu d 10%) | 0.0320, 0.0080, 0.0174 | 0.0140 | 0.0035 | 0.0076 | weak |
| 1.713 | V2 (Cu d 55% and S p 12%) | C2 (Cu p 21%, Cu d 17% and In s 10%) | 0.0126, 0.0006, 0.1375 | 0.0057 | 0.0003 | 0.0618 | allowed |
| 1.767 | V7 (Cu d 69%) | C1 (O p 19%, In s 17%, O s 16%, Sn s 12% and Cu d 10%) | 0.2016, 0.1031, 0.0012 | 0.0935 | 0.0478 | 0.0006 | allowed |
| 1.813 | V1 (Cu d 43%, In p 12% and Cu p 10%) | C3 (In s 18%, Cu d 12%, O p 11%, S p 11% and In p 10%) | 0.0126, 0.0020, 0.5917 | 0.0060 | 0.0010 | 0.2816 | allowed |
| 1.843 | V8 (Cu d 80% and O p 10%) | C1 (O p 19%, In s 17%, O s 16%, Sn s 12% and Cu d 10%) | 0.0123, 0.0070, 0.0070 | 0.0060 | 0.0034 | 0.0034 | weak |
| 1.939 | V9 (Cu d 76%) | C1 (O p 19%, In s 17%, O s 16%, Sn s 12% and Cu d 10%) | 0.0011, 0.0009, 0.0129 | 0.0006 | 0.0004 | 0.0065 | weak |

At Γ:

| ΔE (eV) | From | To | r² along x, y, z (Å²) | f along x | f along y | f along z | Kind |
| --- | --- | --- | --- | --- | --- | --- | --- |
| 0.950 | V1 (Cu d 40%, In p 12%, O p 10% and Cu p 10%) | C1 (In s 28%, O s 17%, O p 17% and Sn s 13%) | 0.1260, 2.1315, 2.0141 | 0.0314 | 0.5313 | 0.5020 | allowed |
| 1.243 | V2 (Cu d 56% and S p 12%) | C1 (In s 28%, O s 17%, O p 17% and Sn s 13%) | 0.0044, 0.0492, 0.0275 | 0.0014 | 0.0161 | 0.0090 | weak |
| 1.457 | V1 (Cu d 40%, In p 12%, O p 10% and Cu p 10%) | C2 (Cu p 21% and Cu d 18%) | 0.1072, 0.0016, 10.3787 | 0.0410 | 0.0006 | 3.9692 | allowed |
| 1.471 | V3 (Cu d 74%) | C1 (In s 28%, O s 17%, O p 17% and Sn s 13%) | 0.0611, 0.0132, 0.0477 | 0.0236 | 0.0051 | 0.0184 | weak |
| 1.535 | V4 (Cu d 63% and S p 12%) | C1 (In s 28%, O s 17%, O p 17% and Sn s 13%) | 0.0105, 0.0241, 0.0281 | 0.0042 | 0.0097 | 0.0113 | weak |
| 1.617 | V5 (Cu d 65% and S p 11%) | C1 (In s 28%, O s 17%, O p 17% and Sn s 13%) | 0.0151, 0.0450, 0.0602 | 0.0064 | 0.0191 | 0.0256 | weak |
| 1.751 | V2 (Cu d 56% and S p 12%) | C2 (Cu p 21% and Cu d 18%) | 0.0020, 0.0001, 0.1787 | 0.0009 | 0.0001 | 0.0821 | allowed |
| 1.811 | V1 (Cu d 40%, In p 12%, O p 10% and Cu p 10%) | C3 (O p 18%, Cu d 16%, In s 12% and In p 10%) | 0.0050, 0.0350, 0.8038 | 0.0024 | 0.0166 | 0.3821 | allowed |
| 1.826 | V1 (Cu d 40%, In p 12%, O p 10% and Cu p 10%) | C4 (O p 22%, Cu d 12% and In s 12%) | 0.0041, 0.0910, 0.0019 | 0.0020 | 0.0436 | 0.0009 | weak |
| 1.849 | V6 (Cu d 83%) | C1 (In s 28%, O s 17%, O p 17% and Sn s 13%) | 0.0000, 0.0183, 0.0076 | 0.0000 | 0.0089 | 0.0037 | weak |
| 1.922 | V7 (Cu d 68%) | C1 (In s 28%, O s 17%, O p 17% and Sn s 13%) | 0.1237, 0.0564, 0.0031 | 0.0624 | 0.0285 | 0.0016 | allowed |
| 1.978 | V3 (Cu d 74%) | C2 (Cu p 21% and Cu d 18%) | 0.0001, 0.0000, 0.0206 | 0.0000 | 0.0000 | 0.0107 | weak |

The lowest transition, at (0.333, 0, 0), goes from Cu d 43%, In p 12% and Cu p 10% to O p 19%, In s 17%, O s 16%, Sn s 12% and Cu d 10%. It is allowed, with f = 0.129 along y.

#### The spectrum

These are rows of VASP's imaginary part, every 0.1 eV and then every 0.5, on the 3×3×2 mesh, from just under the gap, before any shift.

```
  frequency dependent IMAGINARY DIELECTRIC FUNCTION (independent particle, no local field effects) density-density
     E(ev)      X         Y         Z
    0.600000    0.000168    0.002924    0.002057
    0.700000    0.005865    0.101977    0.072120
    0.800000    0.032541    0.562765    0.418840
    0.900000    0.062891    0.999151    0.871990
    1.000000    0.147577    0.746899    0.703196
    1.100000    0.441229    0.183482    0.250243
    1.200000    0.370098    0.376910    0.379014
    1.300000    0.333879    0.505399    1.442959
    1.400000    0.598899    0.418926   11.854875
    1.500000    1.116104    0.841139   26.513943
    1.600000    1.222690    0.929513   21.080531
    1.700000    0.810173    0.736605    6.532210
    1.800000    0.834935    1.756596    5.590013
    1.900000    1.107456    2.969052    6.864417
    2.000000    1.432562    4.147861    5.543967
    2.100000    1.353438    3.392383    4.197693
    2.200000    1.223264    2.921789    3.321076
    2.300000    1.472331    4.368905    2.924792
    2.400000    1.719040    6.015309    2.571744
    2.500000    1.696844    4.616701    2.521804
    2.600000    1.990660    3.903435    2.399425
    2.700000    2.407692    4.466636    2.160224
    2.800000    2.766564    3.973105    1.880551
    2.900000    2.401403    3.371160    2.042627
    3.000000    2.342401    3.500839    2.244477
    3.100000    2.460006    3.431046    2.154049
    3.200000    2.452465    2.587631    1.776933
    3.300000    2.774353    2.722324    1.870540
    3.400000    2.560882    3.219524    2.214244
    3.500000    2.613058    4.077961    2.480897
    3.600000    2.861459    3.651766    2.833950
    3.700000    3.039385    3.713630    3.024440
    3.800000    3.319972    4.139894    3.395483
    3.900000    3.533326    3.662252    3.426059
    4.000000    3.595510    3.700321    3.232653
    4.100000    3.904346    4.049205    3.227470
    4.200000    3.946901    4.074386    3.408092
    4.300000    3.800881    3.736923    3.404819
    4.400000    3.914398    3.556021    3.154739
    4.500000    3.735799    3.550712    3.012575
    4.600000    3.926367    3.669306    2.945124
    4.700000    3.793509    3.742919    2.959789
    4.800000    3.689496    3.652653    2.958397
    4.900000    4.066484    3.614122    2.988344
    5.000000    4.102301    3.691303    3.033355
    5.100000    3.960142    3.521001    3.055972
    5.200000    3.931478    3.500303    3.102570
    5.300000    3.955852    3.816223    3.131450
    5.400000    3.948359    3.881495    3.144097
    5.500000    3.883071    3.763597    3.149890
    5.600000    3.721912    3.496954    3.006297
    5.700000    3.826499    3.313630    3.012173
    5.800000    4.045741    3.396484    3.111280
    5.900000    4.098536    3.574926    3.097672
    6.000000    3.938213    3.477581    3.234860
    6.100000    3.867339    3.497627    3.213545
    6.200000    3.819313    3.396970    3.212348
    6.300000    3.802477    3.333163    3.393037
    6.400000    3.854488    3.393738    3.393103
    6.500000    3.931280    3.370371    3.177356
    6.600000    3.707184    3.517551    2.943019
    6.700000    3.506579    3.649808    3.017939
    6.800000    3.544126    3.671777    3.138084
    6.900000    3.503596    3.660014    3.162366
    7.000000    3.537628    3.530089    3.144829
    7.100000    3.717133    3.463828    3.107512
    7.200000    3.798840    3.446096    3.077295
    7.300000    3.765429    3.236986    3.091610
    7.400000    3.787000    3.221456    3.018631
    7.500000    3.635866    3.273027    2.869658
    7.600000    3.543529    3.379287    2.866657
    7.700000    3.485528    3.175957    3.011566
    7.800000    3.413763    3.069250    3.065972
    7.900000    3.437611    3.114830    3.068961
    8.000000    3.437003    3.120155    3.089150
    8.100000    3.344031    3.198770    3.140399
    8.200000    3.330171    3.109798    3.195709
    8.300000    3.383228    3.075286    3.241723
    8.400000    3.535588    3.177494    3.254511
    8.500000    3.585669    3.230852    3.249431
    8.600000    3.663283    3.297274    3.244789
    8.700000    3.550274    3.356468    3.265978
    8.800000    3.387417    3.358916    3.379439
    8.900000    3.329442    3.429930    3.410738
    9.000000    3.234183    3.500979    3.323362
    9.100000    3.134138    3.636776    3.316511
    9.200000    3.063290    3.601926    3.362370
    9.300000    2.973639    3.469749    3.297178
    9.400000    3.058418    3.484661    3.271531
    9.500000    2.965535    3.511237    3.392399
    9.600000    2.846962    3.362856    3.385834
    9.700000    2.816431    3.226044    3.296267
    9.800000    2.773616    3.271248    3.330139
    9.900000    2.819438    3.325181    3.242927
   10.000000    2.792439    3.099400    3.176304
   10.100000    2.703201    2.958486    3.182230
   10.200000    2.686510    2.996152    3.157847
   10.300000    2.652037    2.957724    3.002516
   10.400000    2.766685    2.913477    2.882858
   10.500000    2.854426    2.796493    2.830941
   10.600000    2.883023    2.757298    2.734873
   10.700000    2.801657    2.762134    2.723024
   10.800000    2.797485    2.607847    2.732622
   11.000000    2.823956    2.475079    2.624892
   11.500000    2.146820    2.184744    2.294339
   12.000000    1.932406    1.957206    2.023231
   12.500000    1.885202    1.899358    1.856977
   13.000000    1.839945    1.800687    1.773324
   13.500000    1.774743    1.711518    1.766785
   14.000000    1.669247    1.712823    1.760884
   14.500000    1.640815    1.699064    1.764588
   15.000000    1.557790    1.667419    1.722972
   15.500000    1.412507    1.513809    1.648698
   16.000000    1.356383    1.437722    1.465599
   16.500000    1.276726    1.299733    1.358023
   17.000000    1.236473    1.179894    1.224936
   17.500000    1.062709    1.044442    1.079109
   18.000000    0.988130    0.931947    0.981429
   18.500000    0.899568    0.869663    0.853062
   19.000000    0.837017    0.854694    0.821418
   19.500000    0.779569    0.807369    0.802344
   20.000000    0.777725    0.770420    0.777195
   20.500000    0.732069    0.714683    0.750919
   21.000000    0.737434    0.678532    0.714087
   21.500000    0.705279    0.645641    0.656385
   22.000000    0.677079    0.617722    0.608935
   22.500000    0.612585    0.560026    0.557556
   23.000000    0.548711    0.516004    0.523116
   23.500000    0.487723    0.471938    0.466116
```

Every transition under 30 eV was moved up by the 0.447 eV that brings the gap to HSE06's, with its dipole kept, and ε₁ was found again. That takes the mean static permittivity from 6.67 to 5.99, with principal values from 4.77 to 7.38.

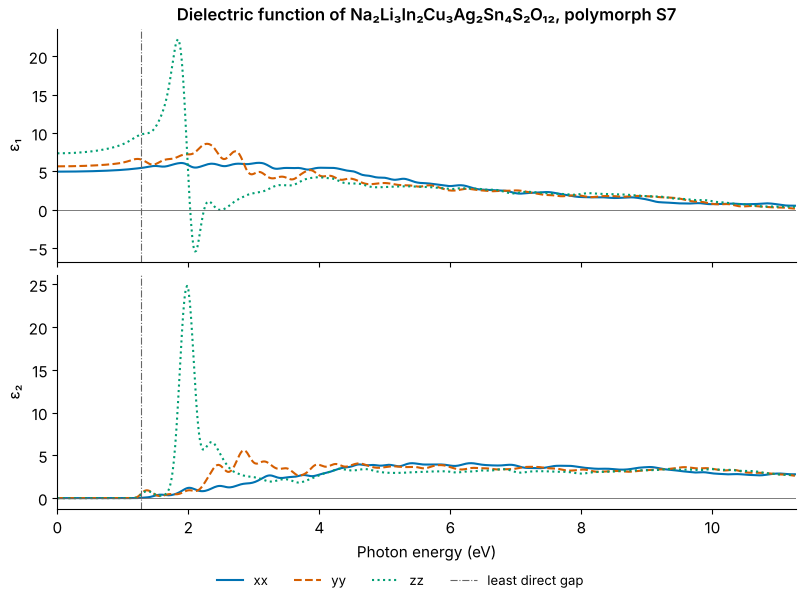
The real (top) and imaginary (bottom) diagonal parts of the dielectric tensor from independent transitions in r²SCAN+rVV10, moved up by 0.45 eV to HSE06's gap, smoothed by 0.05 eV.

The table gives the tensor that results, in the axes above, each value as a mean over 0.02 eV. The complex index is n + ik = √ε, the absorption coefficient is α = 4πk/λ, and the reflectance face on is |(√ε − 1)/(√ε + 1)|². In the table n, k and α are those of the mean of the tensor's diagonal, and R is the mean over its three principal polarisations.

| Energy (eV) | ε₁ xx | ε₁ yy | ε₁ zz | ε₁ xy | ε₁ xz | ε₁ yz | ε₂ xx | ε₂ yy | ε₂ zz | ε₂ xy | ε₂ xz | ε₂ yz | n | k | α (1/µm) | R (%) |
| --- | --- | --- | --- | --- | --- | --- | --- | --- | --- | --- | --- | --- | --- | --- | --- | --- |
| 0.0 | 4.96 | 5.65 | 7.35 | -0.37 | -0.28 | -0.07 | 0.00 | 0.00 | 0.00 | 0.00 | 0.00 | 0.00 | 2.447 | 0.000 | 0.00 | 17.4 |
| 0.3 | 4.98 | 5.68 | 7.43 | -0.38 | -0.28 | -0.07 | 0.00 | 0.00 | 0.00 | 0.00 | 0.00 | 0.00 | 2.456 | 0.000 | 0.00 | 17.5 |
| 0.4 | 4.99 | 5.71 | 7.49 | -0.38 | -0.29 | -0.08 | 0.00 | 0.00 | 0.00 | 0.00 | 0.00 | 0.00 | 2.463 | 0.000 | 0.00 | 17.6 |
| 0.5 | 5.01 | 5.74 | 7.58 | -0.39 | -0.29 | -0.08 | 0.00 | 0.00 | 0.00 | 0.00 | 0.00 | 0.00 | 2.472 | 0.000 | 0.00 | 17.8 |
| 0.6 | 5.04 | 5.78 | 7.69 | -0.39 | -0.30 | -0.09 | 0.00 | 0.00 | 0.00 | 0.00 | 0.00 | 0.00 | 2.484 | 0.000 | 0.00 | 17.9 |
| 0.7 | 5.07 | 5.84 | 7.83 | -0.40 | -0.31 | -0.11 | 0.00 | 0.00 | 0.00 | 0.00 | 0.00 | 0.00 | 2.499 | 0.000 | 0.00 | 18.1 |
| 0.8 | 5.10 | 5.91 | 8.01 | -0.42 | -0.32 | -0.12 | 0.00 | 0.00 | 0.00 | 0.00 | 0.00 | 0.00 | 2.518 | 0.000 | 0.00 | 18.3 |
| 0.9 | 5.15 | 6.00 | 8.23 | -0.43 | -0.33 | -0.15 | 0.00 | 0.00 | 0.00 | 0.00 | 0.00 | 0.00 | 2.542 | 0.000 | 0.00 | 18.6 |
| 1.0 | 5.20 | 6.13 | 8.53 | -0.46 | -0.34 | -0.21 | 0.00 | 0.00 | 0.00 | 0.00 | 0.00 | 0.00 | 2.573 | 0.000 | 0.00 | 19.0 |
| 1.1 | 5.27 | 6.36 | 8.95 | -0.50 | -0.35 | -0.34 | 0.00 | 0.00 | 0.00 | 0.00 | 0.00 | 0.00 | 2.620 | 0.000 | 0.00 | 19.6 |
| 1.2 | 5.36 | 6.66 | 9.52 | -0.56 | -0.35 | -0.52 | 0.00 | 0.00 | 0.00 | 0.00 | 0.00 | 0.00 | 2.680 | 0.000 | 0.00 | 20.4 |
| 1.3 | 5.46 | 6.54 | 9.91 | -0.53 | -0.40 | -0.38 | 0.05 | 0.87 | 0.72 | -0.20 | 0.15 | -0.75 | 2.704 | 0.101 | 1.33 | 20.8 |
| 1.4 | 5.60 | 5.93 | 9.93 | -0.35 | -0.65 | 0.33 | 0.10 | 0.98 | 0.90 | -0.22 | 0.21 | -0.91 | 2.678 | 0.123 | 1.74 | 20.5 |
| 1.5 | 5.75 | 5.87 | 10.67 | -0.31 | -0.84 | 0.59 | 0.32 | 0.31 | 0.33 | 0.01 | 0.00 | -0.24 | 2.726 | 0.058 | 0.89 | 20.8 |
| 1.6 | 5.57 | 6.44 | 12.45 | -0.51 | -0.84 | 0.26 | 0.44 | 0.21 | 0.26 | 0.07 | -0.12 | -0.08 | 2.856 | 0.053 | 0.85 | 22.1 |
| 1.7 | 5.72 | 6.60 | 15.44 | -0.58 | -0.98 | 0.20 | 0.29 | 0.52 | 0.55 | -0.01 | -0.07 | -0.18 | 3.043 | 0.075 | 1.29 | 23.8 |
| 1.8 | 5.98 | 6.69 | 22.07 | -0.62 | -1.63 | 0.17 | 0.45 | 0.41 | 4.61 | 0.00 | -0.21 | -0.38 | 3.414 | 0.267 | 4.87 | 26.5 |
| 1.9 | 6.15 | 7.18 | 21.85 | -0.85 | -2.14 | 1.06 | 0.82 | 0.57 | 20.16 | -0.07 | -1.66 | -0.59 | 3.569 | 1.006 | 19.38 | 29.6 |
| 2.0 | 5.82 | 7.21 | 3.30 | -0.73 | -0.31 | 1.14 | 1.31 | 1.02 | 27.31 | -0.49 | -3.25 | 1.27 | 2.892 | 1.709 | 34.64 | 31.6 |
| 2.1 | 5.41 | 7.35 | -7.85 | -0.35 | 1.66 | -0.94 | 1.00 | 0.73 | 12.69 | -0.21 | -1.66 | 1.02 | 1.832 | 1.312 | 27.92 | 33.5 |
| 2.2 | 5.65 | 8.38 | -1.11 | -0.68 | 0.95 | -0.96 | 0.77 | 1.15 | 4.77 | 0.15 | -0.34 | -0.65 | 2.139 | 0.522 | 11.64 | 26.0 |
| 2.3 | 5.98 | 8.69 | 1.55 | -1.26 | 0.53 | 0.31 | 0.91 | 2.44 | 6.51 | -0.06 | -0.37 | -1.28 | 2.422 | 0.679 | 15.83 | 24.8 |
| 2.4 | 6.01 | 8.13 | 0.26 | -1.27 | 0.35 | 1.38 | 1.31 | 3.76 | 6.53 | -0.74 | -0.21 | -0.51 | 2.341 | 0.826 | 20.08 | 26.5 |
| 2.5 | 5.70 | 6.56 | -0.11 | -0.83 | 0.10 | 1.21 | 1.49 | 3.93 | 4.90 | -0.87 | -0.40 | 0.66 | 2.163 | 0.795 | 20.14 | 24.3 |
| 2.6 | 5.69 | 6.72 | 0.31 | -0.90 | 0.29 | 0.38 | 1.21 | 2.83 | 3.70 | -0.79 | -0.54 | 0.74 | 2.145 | 0.601 | 15.85 | 21.1 |
| 2.7 | 5.98 | 7.78 | 1.07 | -0.93 | 0.29 | 0.66 | 1.34 | 3.55 | 3.02 | -1.03 | -0.41 | 0.44 | 2.297 | 0.574 | 15.70 | 20.4 |
| 2.8 | 6.01 | 7.18 | 1.51 | -0.84 | 0.32 | 0.63 | 1.64 | 5.59 | 2.75 | -1.44 | -0.53 | 1.31 | 2.326 | 0.715 | 20.29 | 20.1 |
| 2.9 | 5.91 | 4.72 | 1.96 | -0.25 | 0.50 | -0.34 | 1.72 | 5.47 | 2.52 | -1.59 | -0.48 | 1.41 | 2.178 | 0.743 | 21.83 | 19.0 |
| 3.0 | 6.07 | 4.62 | 2.16 | -0.06 | 0.62 | -0.74 | 1.81 | 3.89 | 2.47 | -1.37 | -0.38 | 0.95 | 2.163 | 0.629 | 19.13 | 17.9 |
| 3.1 | 6.14 | 5.07 | 2.31 | 0.22 | 0.76 | -0.93 | 2.18 | 4.22 | 2.29 | -1.42 | -0.15 | 0.57 | 2.221 | 0.653 | 20.51 | 18.7 |
| 3.2 | 5.90 | 4.28 | 2.54 | 0.46 | 0.62 | -0.85 | 2.66 | 4.31 | 1.96 | -0.94 | 0.20 | 0.18 | 2.171 | 0.686 | 22.26 | 17.8 |
| 3.3 | 5.31 | 4.01 | 3.05 | 0.07 | 0.33 | -0.78 | 2.60 | 3.59 | 1.92 | -0.79 | 0.19 | 0.06 | 2.128 | 0.636 | 21.27 | 16.5 |
| 3.4 | 5.37 | 4.35 | 3.24 | -0.04 | 0.30 | -0.76 | 2.30 | 3.35 | 2.18 | -1.10 | 0.21 | -0.22 | 2.164 | 0.603 | 20.79 | 16.7 |
| 3.5 | 5.48 | 4.20 | 3.17 | 0.29 | 0.09 | -0.43 | 2.43 | 3.61 | 2.24 | -1.47 | 0.29 | -0.43 | 2.165 | 0.637 | 22.59 | 17.4 |
| 3.6 | 5.38 | 3.80 | 3.14 | 0.94 | -0.20 | -0.15 | 2.47 | 2.97 | 1.97 | -1.20 | 0.10 | -0.22 | 2.109 | 0.586 | 21.37 | 16.5 |
| 3.7 | 5.50 | 4.55 | 3.65 | 0.91 | -0.09 | -0.29 | 2.64 | 2.57 | 1.76 | -0.69 | -0.32 | -0.07 | 2.202 | 0.528 | 19.78 | 16.6 |
| 3.8 | 5.17 | 5.05 | 4.03 | 0.72 | 0.33 | -0.46 | 2.71 | 2.86 | 2.05 | -0.51 | -0.26 | -0.15 | 2.251 | 0.564 | 21.74 | 17.4 |
| 3.9 | 5.34 | 5.24 | 4.18 | 0.63 | 0.28 | -0.41 | 2.51 | 3.77 | 2.35 | -0.64 | 0.11 | -0.60 | 2.304 | 0.624 | 24.68 | 18.6 |
| 4.0 | 5.50 | 4.34 | 4.26 | 0.91 | -0.06 | 0.22 | 2.77 | 3.96 | 2.67 | -0.54 | 0.05 | -0.56 | 2.275 | 0.689 | 27.94 | 19.3 |
| 4.1 | 5.45 | 4.37 | 4.11 | 0.82 | -0.03 | 0.29 | 2.93 | 3.57 | 2.97 | -0.22 | -0.27 | -0.11 | 2.265 | 0.697 | 28.97 | 18.9 |
| 4.2 | 5.48 | 4.46 | 4.11 | 0.69 | 0.21 | 0.09 | 3.17 | 3.97 | 3.16 | -0.22 | -0.39 | 0.20 | 2.290 | 0.749 | 31.89 | 19.8 |
| 4.3 | 5.35 | 3.84 | 3.73 | 0.69 | 0.53 | -0.35 | 3.45 | 3.96 | 3.51 | -0.12 | -0.23 | -0.01 | 2.230 | 0.816 | 35.57 | 20.0 |
| 4.4 | 5.10 | 3.99 | 3.42 | 0.60 | 0.47 | -0.06 | 3.60 | 3.58 | 3.30 | -0.08 | 0.05 | -0.35 | 2.192 | 0.797 | 35.55 | 19.1 |
| 4.5 | 5.06 | 4.08 | 3.42 | 0.61 | 0.40 | 0.17 | 3.68 | 3.90 | 3.22 | 0.00 | 0.06 | -0.08 | 2.203 | 0.817 | 37.26 | 19.5 |
| 4.6 | 4.73 | 3.73 | 3.42 | 0.43 | 0.45 | -0.06 | 4.03 | 4.12 | 3.30 | 0.13 | 0.19 | 0.11 | 2.175 | 0.877 | 40.90 | 19.8 |
| 4.7 | 4.44 | 3.34 | 3.19 | 0.29 | 0.34 | -0.16 | 3.79 | 3.91 | 3.44 | -0.05 | 0.35 | -0.09 | 2.106 | 0.881 | 41.98 | 19.2 |
| 4.8 | 4.38 | 3.32 | 2.92 | 0.39 | 0.16 | -0.06 | 3.93 | 3.63 | 3.27 | -0.13 | 0.41 | -0.09 | 2.073 | 0.870 | 42.34 | 18.7 |
| 4.9 | 4.15 | 3.43 | 2.92 | 0.45 | 0.05 | -0.09 | 3.77 | 3.52 | 3.07 | 0.01 | 0.34 | -0.07 | 2.051 | 0.842 | 41.81 | 18.1 |
| 5.0 | 4.21 | 3.50 | 2.95 | 0.24 | -0.05 | -0.11 | 3.86 | 3.62 | 2.98 | 0.01 | 0.38 | -0.13 | 2.065 | 0.844 | 42.76 | 18.2 |
| 5.1 | 3.92 | 3.39 | 3.00 | 0.35 | -0.24 | -0.02 | 3.91 | 3.74 | 2.95 | -0.24 | 0.21 | -0.16 | 2.045 | 0.864 | 44.68 | 18.4 |
| 5.2 | 3.91 | 3.21 | 3.03 | 0.58 | -0.12 | 0.03 | 3.65 | 3.69 | 2.94 | -0.06 | 0.01 | -0.07 | 2.024 | 0.847 | 44.63 | 18.0 |
| 5.3 | 4.10 | 3.19 | 3.05 | 0.39 | -0.04 | -0.02 | 3.90 | 3.62 | 2.97 | 0.12 | 0.08 | 0.01 | 2.044 | 0.856 | 45.96 | 18.2 |
| 5.4 | 3.77 | 3.17 | 3.05 | 0.36 | -0.05 | -0.13 | 4.13 | 3.65 | 3.01 | -0.06 | 0.08 | 0.00 | 2.029 | 0.887 | 48.53 | 18.5 |
| 5.5 | 3.51 | 2.98 | 2.99 | 0.55 | -0.11 | -0.16 | 4.01 | 3.64 | 3.06 | 0.02 | 0.11 | -0.08 | 1.991 | 0.897 | 49.98 | 18.4 |
| 5.6 | 3.46 | 3.08 | 2.98 | 0.51 | -0.17 | -0.15 | 3.91 | 3.41 | 3.07 | 0.28 | -0.02 | -0.11 | 1.984 | 0.872 | 49.52 | 17.9 |
| 5.7 | 3.40 | 3.23 | 2.93 | 0.27 | -0.04 | -0.21 | 3.95 | 3.69 | 3.12 | 0.34 | -0.08 | -0.16 | 1.997 | 0.897 | 51.84 | 18.3 |
| 5.8 | 3.28 | 2.98 | 2.87 | 0.16 | 0.02 | -0.15 | 3.94 | 3.86 | 3.12 | 0.25 | 0.00 | -0.30 | 1.974 | 0.923 | 54.25 | 18.5 |
| 5.9 | 3.15 | 2.68 | 2.80 | 0.09 | -0.05 | -0.04 | 3.93 | 3.86 | 3.15 | 0.20 | 0.05 | -0.30 | 1.940 | 0.941 | 56.26 | 18.5 |
| 6.0 | 3.05 | 2.47 | 2.68 | 0.07 | -0.11 | 0.00 | 3.80 | 3.62 | 3.10 | 0.08 | -0.01 | -0.30 | 1.894 | 0.925 | 56.22 | 17.9 |
| 6.1 | 3.18 | 2.51 | 2.76 | 0.13 | -0.09 | 0.08 | 3.74 | 3.38 | 2.96 | 0.02 | -0.12 | -0.28 | 1.898 | 0.885 | 54.75 | 17.3 |
| 6.2 | 3.19 | 2.70 | 2.82 | 0.20 | 0.06 | 0.11 | 3.97 | 3.32 | 3.11 | 0.05 | -0.13 | -0.21 | 1.927 | 0.899 | 56.52 | 17.8 |
| 6.3 | 2.94 | 2.73 | 2.73 | 0.16 | 0.08 | 0.06 | 4.11 | 3.53 | 3.10 | 0.10 | 0.00 | -0.18 | 1.916 | 0.935 | 59.69 | 18.2 |
| 6.4 | 2.67 | 2.54 | 2.77 | 0.17 | 0.01 | 0.04 | 4.02 | 3.53 | 3.15 | 0.04 | 0.02 | -0.25 | 1.886 | 0.946 | 61.38 | 18.2 |
| 6.5 | 2.62 | 2.52 | 2.64 | 0.19 | 0.02 | 0.14 | 3.88 | 3.49 | 3.27 | 0.14 | -0.02 | -0.34 | 1.869 | 0.949 | 62.54 | 18.1 |
| 6.6 | 2.57 | 2.41 | 2.60 | 0.08 | 0.01 | 0.31 | 3.84 | 3.46 | 3.17 | 0.09 | 0.00 | -0.26 | 1.848 | 0.945 | 63.20 | 18.0 |
| 6.7 | 2.53 | 2.41 | 2.61 | 0.15 | 0.06 | 0.31 | 3.81 | 3.33 | 3.32 | 0.00 | -0.02 | -0.12 | 1.846 | 0.945 | 64.14 | 18.0 |
| 6.8 | 2.51 | 2.47 | 2.40 | 0.22 | 0.05 | 0.31 | 3.82 | 3.38 | 3.41 | 0.08 | 0.10 | -0.09 | 1.840 | 0.961 | 66.26 | 18.2 |
| 6.9 | 2.39 | 2.45 | 2.13 | 0.16 | -0.06 | 0.35 | 3.93 | 3.36 | 3.31 | 0.10 | 0.07 | 0.01 | 1.810 | 0.976 | 68.25 | 18.2 |
| 7.0 | 2.12 | 2.53 | 2.12 | 0.21 | -0.07 | 0.28 | 3.83 | 3.44 | 3.01 | 0.12 | 0.02 | 0.14 | 1.783 | 0.961 | 68.18 | 17.7 |
| 7.1 | 2.09 | 2.45 | 2.32 | 0.13 | -0.08 | 0.14 | 3.57 | 3.62 | 2.97 | 0.21 | 0.00 | 0.19 | 1.785 | 0.948 | 68.23 | 17.5 |
| 7.2 | 2.20 | 2.27 | 2.34 | 0.01 | -0.06 | 0.02 | 3.52 | 3.66 | 3.10 | 0.15 | -0.04 | 0.12 | 1.787 | 0.960 | 70.06 | 17.7 |
| 7.3 | 2.19 | 2.13 | 2.26 | 0.04 | -0.04 | -0.01 | 3.51 | 3.66 | 3.15 | 0.04 | -0.03 | 0.00 | 1.771 | 0.971 | 71.86 | 17.8 |
| 7.4 | 2.27 | 1.96 | 2.19 | 0.10 | -0.04 | 0.08 | 3.49 | 3.60 | 3.15 | 0.01 | -0.04 | -0.08 | 1.756 | 0.972 | 72.89 | 17.8 |
| 7.5 | 2.31 | 1.90 | 2.12 | 0.20 | -0.03 | 0.19 | 3.63 | 3.47 | 3.13 | 0.02 | -0.03 | -0.02 | 1.750 | 0.975 | 74.11 | 17.8 |
| 7.6 | 2.18 | 1.86 | 2.08 | 0.23 | -0.04 | 0.16 | 3.79 | 3.48 | 3.08 | 0.15 | -0.03 | 0.09 | 1.739 | 0.992 | 76.39 | 18.0 |
| 7.7 | 2.01 | 1.71 | 2.07 | 0.14 | -0.06 | 0.10 | 3.78 | 3.33 | 3.09 | 0.19 | -0.02 | 0.09 | 1.708 | 0.995 | 77.65 | 17.9 |
| 7.8 | 1.89 | 1.82 | 1.98 | 0.11 | -0.09 | 0.08 | 3.79 | 3.20 | 3.07 | 0.16 | -0.09 | 0.09 | 1.696 | 0.989 | 78.18 | 17.7 |
| 7.9 | 1.70 | 1.88 | 1.93 | 0.15 | -0.03 | 0.07 | 3.72 | 3.23 | 2.94 | 0.17 | -0.12 | 0.11 | 1.675 | 0.984 | 78.80 | 17.5 |
| 8.0 | 1.64 | 1.85 | 2.05 | 0.14 | 0.00 | -0.01 | 3.58 | 3.37 | 2.85 | 0.27 | -0.11 | 0.13 | 1.673 | 0.976 | 79.10 | 17.3 |
| 8.1 | 1.62 | 1.62 | 2.17 | 0.02 | 0.01 | -0.07 | 3.51 | 3.29 | 2.94 | 0.32 | -0.09 | 0.02 | 1.661 | 0.977 | 80.25 | 17.4 |
| 8.2 | 1.60 | 1.65 | 2.11 | -0.07 | 0.00 | 0.02 | 3.44 | 3.09 | 3.06 | 0.25 | -0.10 | -0.04 | 1.651 | 0.968 | 80.43 | 17.1 |
| 8.3 | 1.63 | 1.78 | 2.06 | -0.07 | 0.04 | 0.08 | 3.42 | 3.08 | 3.06 | 0.21 | -0.12 | 0.02 | 1.658 | 0.962 | 80.90 | 17.0 |
| 8.4 | 1.58 | 1.77 | 2.05 | -0.09 | 0.06 | 0.02 | 3.45 | 3.12 | 3.08 | 0.21 | -0.09 | 0.04 | 1.655 | 0.971 | 82.69 | 17.2 |
| 8.5 | 1.51 | 1.79 | 2.03 | -0.17 | 0.07 | 0.02 | 3.38 | 3.17 | 3.12 | 0.19 | -0.07 | 0.00 | 1.652 | 0.976 | 84.08 | 17.3 |
| 8.6 | 1.55 | 1.68 | 2.00 | -0.21 | 0.06 | 0.04 | 3.32 | 3.17 | 3.15 | 0.08 | -0.05 | -0.03 | 1.643 | 0.978 | 85.25 | 17.3 |
| 8.7 | 1.60 | 1.70 | 1.96 | -0.14 | 0.07 | 0.09 | 3.34 | 3.07 | 3.23 | 0.03 | -0.04 | -0.01 | 1.645 | 0.977 | 86.14 | 17.3 |
| 8.8 | 1.62 | 1.80 | 1.87 | -0.14 | 0.04 | 0.07 | 3.47 | 3.11 | 3.24 | 0.02 | -0.01 | 0.02 | 1.655 | 0.989 | 88.17 | 17.5 |
| 8.9 | 1.48 | 1.79 | 1.82 | -0.12 | 0.00 | 0.09 | 3.58 | 3.21 | 3.26 | -0.03 | -0.05 | -0.01 | 1.651 | 1.015 | 91.55 | 18.1 |
| 9.0 | 1.35 | 1.75 | 1.76 | -0.09 | 0.02 | 0.16 | 3.63 | 3.26 | 3.26 | -0.04 | -0.09 | 0.04 | 1.639 | 1.032 | 94.10 | 18.4 |
| 9.1 | 1.10 | 1.70 | 1.73 | -0.06 | 0.05 | 0.12 | 3.64 | 3.35 | 3.26 | -0.06 | -0.13 | 0.14 | 1.620 | 1.055 | 97.27 | 18.9 |
| 9.2 | 0.95 | 1.61 | 1.72 | -0.03 | 0.16 | 0.03 | 3.45 | 3.34 | 3.32 | -0.09 | -0.11 | 0.15 | 1.595 | 1.056 | 98.49 | 18.9 |
| 9.3 | 0.94 | 1.61 | 1.61 | 0.09 | 0.19 | -0.02 | 3.35 | 3.39 | 3.41 | -0.06 | 0.01 | 0.10 | 1.588 | 1.066 | 100.50 | 19.1 |
| 9.4 | 0.87 | 1.55 | 1.45 | 0.08 | 0.10 | 0.00 | 3.29 | 3.46 | 3.37 | 0.08 | 0.10 | 0.05 | 1.565 | 1.078 | 102.67 | 19.3 |
| 9.5 | 0.81 | 1.47 | 1.42 | -0.02 | 0.01 | 0.02 | 3.17 | 3.58 | 3.31 | 0.11 | 0.05 | 0.03 | 1.551 | 1.082 | 104.17 | 19.3 |
| 9.6 | 0.80 | 1.23 | 1.38 | -0.09 | 0.04 | 0.08 | 3.10 | 3.64 | 3.34 | 0.08 | 0.01 | 0.04 | 1.531 | 1.098 | 106.86 | 19.6 |
| 9.7 | 0.81 | 1.07 | 1.27 | -0.12 | 0.03 | 0.08 | 2.99 | 3.52 | 3.33 | 0.02 | 0.03 | 0.13 | 1.499 | 1.095 | 107.63 | 19.5 |
| 9.8 | 0.88 | 1.05 | 1.25 | -0.11 | 0.02 | 0.01 | 3.01 | 3.46 | 3.26 | -0.04 | 0.00 | 0.13 | 1.495 | 1.085 | 107.74 | 19.2 |
| 9.9 | 0.75 | 0.95 | 1.26 | -0.08 | 0.04 | 0.01 | 3.04 | 3.53 | 3.34 | -0.07 | 0.03 | 0.11 | 1.488 | 1.109 | 111.27 | 19.8 |
| 10.0 | 0.71 | 0.74 | 1.09 | -0.05 | 0.00 | -0.03 | 2.88 | 3.43 | 3.41 | -0.09 | 0.02 | 0.14 | 1.449 | 1.118 | 113.35 | 20.0 |
| 10.1 | 0.75 | 0.68 | 0.97 | 0.00 | 0.00 | -0.05 | 2.85 | 3.28 | 3.32 | -0.10 | 0.02 | 0.10 | 1.422 | 1.107 | 113.27 | 19.8 |
| 10.2 | 0.76 | 0.75 | 0.94 | 0.03 | -0.04 | -0.02 | 2.78 | 3.21 | 3.31 | -0.06 | 0.00 | 0.11 | 1.418 | 1.092 | 112.92 | 19.4 |
| 10.3 | 0.80 | 0.67 | 0.79 | 0.03 | -0.03 | -0.09 | 2.79 | 3.33 | 3.30 | -0.04 | -0.06 | 0.14 | 1.412 | 1.113 | 116.17 | 19.9 |
| 10.4 | 0.74 | 0.42 | 0.73 | 0.03 | 0.02 | -0.10 | 2.82 | 3.23 | 3.19 | -0.02 | -0.07 | 0.06 | 1.374 | 1.121 | 118.12 | 20.3 |
| 10.5 | 0.70 | 0.43 | 0.70 | 0.01 | 0.04 | -0.07 | 2.74 | 2.99 | 3.19 | -0.03 | -0.07 | 0.09 | 1.349 | 1.101 | 117.19 | 19.8 |
| 10.6 | 0.73 | 0.50 | 0.60 | 0.03 | 0.08 | -0.15 | 2.71 | 2.98 | 3.17 | -0.05 | -0.06 | 0.08 | 1.346 | 1.097 | 117.84 | 19.7 |
| 10.7 | 0.74 | 0.44 | 0.44 | 0.04 | 0.09 | -0.14 | 2.65 | 2.98 | 3.10 | -0.03 | -0.02 | 0.00 | 1.323 | 1.100 | 119.33 | 19.9 |
| 10.8 | 0.84 | 0.38 | 0.40 | 0.06 | 0.06 | -0.11 | 2.70 | 2.94 | 2.91 | -0.04 | 0.00 | 0.00 | 1.312 | 1.086 | 118.87 | 19.6 |
| 10.9 | 0.80 | 0.30 | 0.42 | 0.06 | 0.06 | -0.12 | 2.83 | 2.86 | 2.87 | 0.00 | -0.01 | 0.01 | 1.305 | 1.093 | 120.74 | 19.9 |
| 11.0 | 0.69 | 0.30 | 0.38 | 0.05 | 0.08 | -0.14 | 2.89 | 2.77 | 2.78 | -0.01 | 0.03 | -0.04 | 1.286 | 1.094 | 122.00 | 20.0 |
| 11.1 | 0.54 | 0.28 | 0.41 | 0.07 | 0.01 | -0.08 | 2.84 | 2.77 | 2.72 | 0.00 | 0.04 | -0.09 | 1.268 | 1.095 | 123.23 | 20.1 |
| 11.2 | 0.53 | 0.16 | 0.40 | 0.08 | 0.01 | -0.06 | 2.78 | 2.69 | 2.73 | 0.04 | -0.01 | -0.07 | 1.248 | 1.094 | 124.15 | 20.2 |
| 11.5 | 0.29 | 0.25 | 0.29 | -0.02 | -0.01 | 0.02 | 2.85 | 2.49 | 2.65 | 0.05 | 0.04 | -0.05 | 1.215 | 1.096 | 127.75 | 20.4 |
| 12.0 | 0.05 | 0.18 | 0.18 | -0.05 | 0.02 | -0.06 | 2.12 | 2.16 | 2.25 | -0.06 | -0.05 | -0.03 | 1.077 | 1.011 | 122.98 | 19.3 |
| 12.5 | 0.32 | 0.26 | 0.23 | 0.07 | 0.03 | 0.01 | 1.96 | 1.95 | 2.00 | -0.01 | -0.05 | -0.05 | 1.063 | 0.927 | 117.47 | 16.9 |
| 13.0 | 0.25 | 0.32 | 0.32 | 0.00 | 0.09 | -0.03 | 1.85 | 1.88 | 1.85 | 0.08 | 0.03 | 0.00 | 1.043 | 0.891 | 117.43 | 16.1 |
| 13.5 | 0.31 | 0.32 | 0.37 | -0.04 | 0.07 | 0.06 | 1.84 | 1.80 | 1.76 | 0.06 | 0.03 | -0.06 | 1.040 | 0.865 | 118.41 | 15.3 |
| 14.0 | 0.30 | 0.34 | 0.46 | -0.09 | 0.04 | 0.00 | 1.77 | 1.69 | 1.78 | -0.01 | 0.05 | 0.01 | 1.037 | 0.842 | 119.53 | 14.7 |
| 14.5 | 0.29 | 0.35 | 0.37 | -0.08 | -0.01 | 0.00 | 1.66 | 1.72 | 1.76 | -0.05 | 0.09 | 0.00 | 1.020 | 0.840 | 123.43 | 14.8 |
| 15.0 | 0.27 | 0.30 | 0.36 | -0.01 | -0.06 | -0.01 | 1.64 | 1.71 | 1.79 | -0.09 | 0.05 | 0.00 | 1.013 | 0.847 | 128.80 | 15.1 |
| 15.5 | 0.14 | 0.11 | 0.22 | 0.02 | -0.06 | 0.03 | 1.54 | 1.64 | 1.73 | -0.08 | 0.01 | 0.01 | 0.949 | 0.862 | 135.45 | 16.4 |
| 16.0 | 0.16 | 0.11 | 0.11 | 0.06 | -0.03 | 0.02 | 1.40 | 1.52 | 1.65 | -0.02 | -0.02 | 0.05 | 0.910 | 0.836 | 135.57 | 16.3 |
| 16.5 | 0.13 | 0.01 | 0.00 | 0.04 | -0.01 | 0.01 | 1.34 | 1.40 | 1.44 | -0.04 | 0.01 | 0.01 | 0.850 | 0.821 | 137.35 | 17.0 |
| 17.0 | 0.18 | 0.03 | -0.05 | 0.09 | -0.02 | -0.03 | 1.28 | 1.30 | 1.33 | -0.05 | -0.04 | 0.00 | 0.824 | 0.792 | 136.44 | 16.7 |
| 17.5 | 0.08 | -0.01 | -0.03 | 0.05 | 0.04 | 0.03 | 1.23 | 1.17 | 1.22 | 0.02 | -0.02 | -0.02 | 0.782 | 0.772 | 136.87 | 17.1 |
| 18.0 | 0.06 | 0.00 | -0.02 | 0.02 | 0.01 | 0.01 | 1.05 | 1.02 | 1.07 | 0.00 | 0.01 | -0.01 | 0.727 | 0.720 | 131.34 | 16.9 |
| 18.5 | 0.10 | 0.08 | -0.01 | 0.02 | 0.01 | 0.02 | 0.98 | 0.92 | 0.96 | -0.02 | 0.02 | 0.00 | 0.712 | 0.670 | 125.64 | 15.8 |
| 19.0 | 0.14 | 0.15 | 0.10 | 0.00 | -0.01 | 0.01 | 0.90 | 0.87 | 0.85 | 0.02 | 0.02 | 0.03 | 0.709 | 0.614 | 118.26 | 14.0 |
| 19.5 | 0.17 | 0.15 | 0.16 | 0.01 | -0.02 | -0.01 | 0.83 | 0.85 | 0.83 | -0.01 | 0.00 | 0.03 | 0.712 | 0.588 | 116.20 | 13.1 |
| 20.0 | 0.21 | 0.19 | 0.17 | 0.01 | 0.01 | 0.00 | 0.78 | 0.81 | 0.80 | -0.01 | -0.02 | 0.00 | 0.711 | 0.562 | 113.82 | 12.3 |
| 20.5 | 0.20 | 0.19 | 0.19 | 0.02 | 0.01 | -0.01 | 0.77 | 0.78 | 0.79 | 0.00 | 0.00 | 0.00 | 0.706 | 0.551 | 114.44 | 12.1 |
| 21.0 | 0.25 | 0.21 | 0.19 | 0.01 | 0.01 | -0.01 | 0.73 | 0.72 | 0.76 | -0.01 | -0.01 | -0.02 | 0.701 | 0.527 | 112.24 | 11.6 |
| 21.5 | 0.23 | 0.20 | 0.16 | 0.01 | 0.00 | 0.01 | 0.73 | 0.68 | 0.70 | 0.00 | 0.00 | -0.01 | 0.681 | 0.517 | 112.75 | 12.0 |
| 22.0 | 0.23 | 0.21 | 0.18 | 0.03 | 0.00 | -0.01 | 0.70 | 0.64 | 0.66 | -0.01 | 0.01 | 0.02 | 0.674 | 0.495 | 110.47 | 11.6 |
| 22.5 | 0.20 | 0.20 | 0.16 | 0.01 | 0.00 | 0.01 | 0.67 | 0.62 | 0.60 | 0.02 | 0.01 | 0.00 | 0.649 | 0.483 | 110.11 | 12.1 |
| 23.0 | 0.20 | 0.21 | 0.18 | 0.03 | 0.00 | 0.00 | 0.61 | 0.56 | 0.55 | 0.02 | 0.00 | 0.02 | 0.634 | 0.452 | 105.45 | 11.8 |
| 23.5 | 0.18 | 0.22 | 0.19 | 0.00 | -0.01 | -0.01 | 0.54 | 0.52 | 0.52 | 0.01 | 0.01 | 0.01 | 0.616 | 0.425 | 101.15 | 11.7 |
| 24.0 | 0.21 | 0.22 | 0.22 | 0.00 | -0.01 | 0.00 | 0.49 | 0.46 | 0.46 | 0.02 | 0.00 | 0.00 | 0.606 | 0.389 | 94.56 | 11.2 |

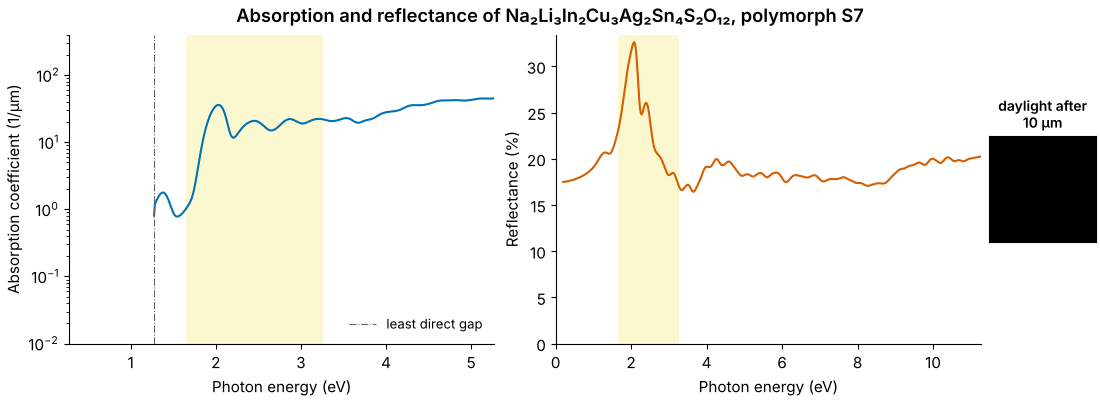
The absorption coefficient of the mean permittivity (left), and the reflectance face on as a mean over polarisations, smoothed by 0.05 eV (middle), moved up by 0.45 eV to HSE06's gap. Yellow marks the visible range. The square is the colour of daylight after 10 µm of the crystal, with no loss to reflection.

Daylight that has passed 10 µm of the crystal has the CIELAB coordinates L* 0, a* 0, b* 0, which is black. With no shift it has L* 0, a* 0, b* 0, which is black. Daylight and the eye are the CIE's standards, D65 and the observer of 1931.

These are the most prominent peaks of the mean ε₂ between bands below 11 eV, after smoothing by 0.1 eV. The shares are those of the transitions within 0.25 eV of each, by the shells on which they start and end.

| Energy (eV) | ε₂ | Largest shares |
| --- | --- | --- |
| 1.98 | 7.11 | Cu d → Cu p 9% |
| 4.64 | 3.71 | Cu d → O p 10% |

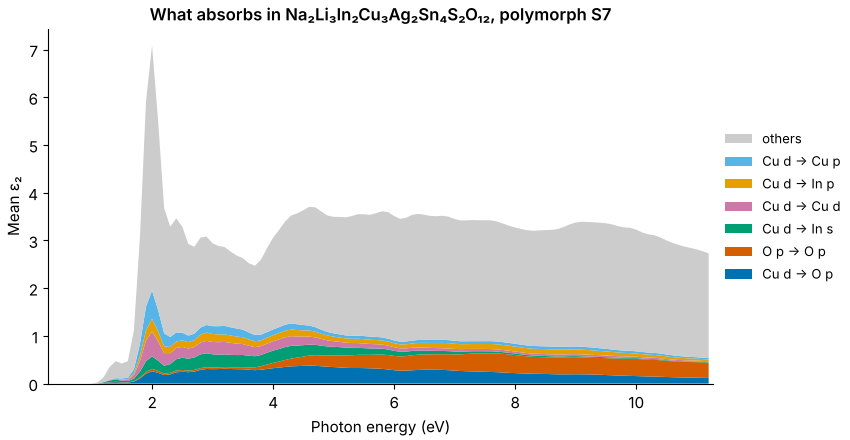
The mean ε₂, moved up by 0.45 eV to HSE06's gap, smoothed by 0.1 eV and split by the shells on which its transitions start and end. The shares are those at the coarser mesh's points, by the states' weights in the atoms' spheres.

#### Energy loss and films

A fast electron loses energy in proportion to −Im(1/ε), which peaks at a plasmon, where ε₁ passes through zero. A peak at which ε₁ stays far from zero comes from transitions between bands, and the main plasmon can lie above the range shown. Local fields, which are left out, move such peaks, and transitions above 30 eV count here only by their static part. The curve is highest near the end of its range, and isn't reliable there, since local fields can damp such a rise strongly and the calculated bands are running out.

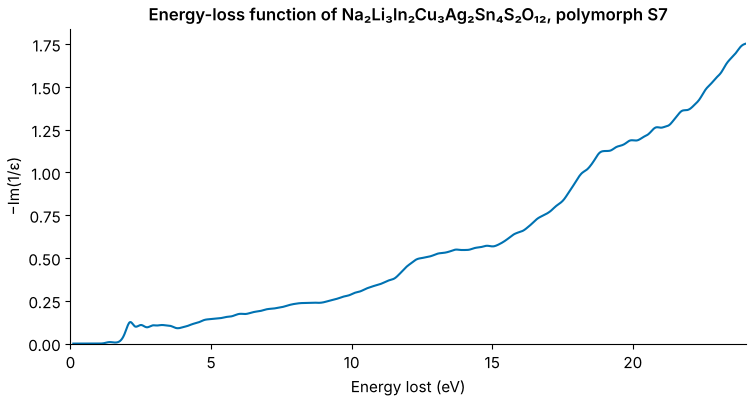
The loss function of the mean permittivity, as fast electrons would see it at small angles, moved up by 0.45 eV to HSE06's gap, smoothed by 0.1 eV.

A free-standing film of thickness d passes the share |(1 − r²) e^(iδ) / (1 − r² e^(2iδ))|² of the light, with r = (√ε − 1)/(√ε + 1) and δ = 2π √ε d/λ. The table gives it in %, for the mean permittivity.

| Wavelength (nm) | 50 nm | 200 nm | 1000 nm |
| --- | --- | --- | --- |
| 193 | 3.9 | 0.0 | 0.0 |
| 248 | 9.6 | 0.0 | 0.0 |
| 355 | 23.6 | 0.8 | 0.0 |
| 405 | 25.5 | 1.5 | 0.0 |
| 486 | 27.3 | 2.1 | 0.0 |
| 589 | 20.1 | 0.4 | 0.0 |
| 656 | 15.1 | 1.4 | 0.0 |
| 1064 | 60.5 | 100.0 | 100.0 |
| 1550 | 78.8 | 52.8 | 64.2 |
| 2500 | 90.9 | 51.1 | 99.5 |

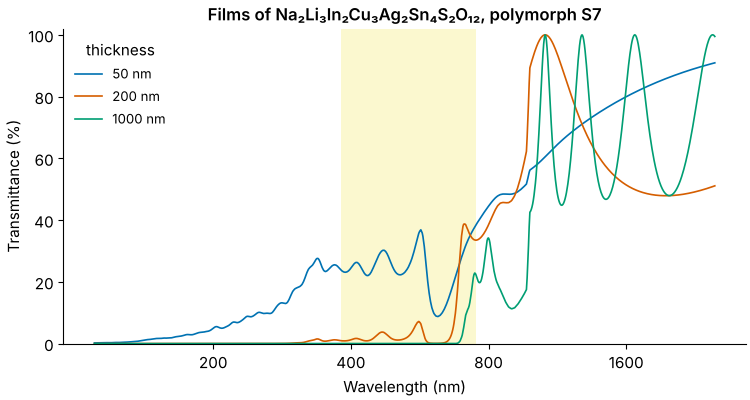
The transmittance of free-standing films of fine grains, with their interference fringes, moved up by 0.45 eV to HSE06's gap. Yellow marks the visible range.

#### Refractive index

Under the gap the principal indices are the roots of the tensor's eigenvalues, and the birefringence is the greatest less the least. The lattice's part, which lowers the index in the infrared, is left out.

| Wavelength (nm) | Least | Middle | Greatest | Mean | Birefringence |
| --- | --- | --- | --- | --- | --- |
| 1064 | 2.252 | 2.598 | 3.069 | 2.640 | 0.818 |
| 1550 | 2.211 | 2.467 | 2.836 | 2.505 | 0.625 |
| 2500 | 2.194 | 2.430 | 2.759 | 2.461 | 0.565 |
| 5000 | 2.186 | 2.416 | 2.727 | 2.443 | 0.541 |

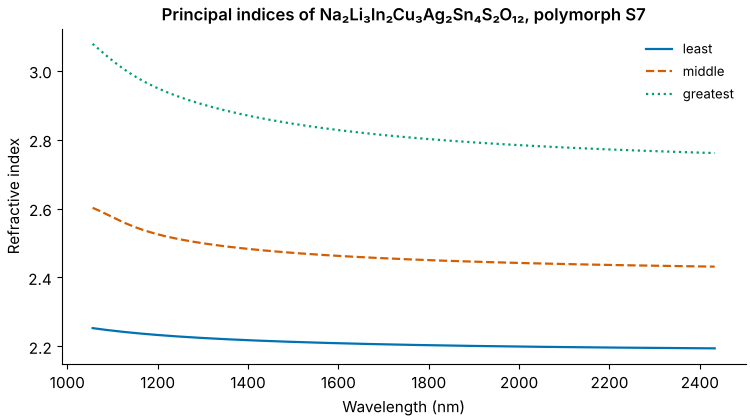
The three principal refractive indices where the crystal doesn't absorb by direct transitions, moved up by 0.45 eV to HSE06's gap. The lattice's part is left out.

Up to 0.96 eV the mean permittivity fits Sellmeier's form n² = 4.3472 + 1.6432 λ²/(λ² − 0.42195), with λ in µm, and misses by 6.0e-04 as a root mean square. From it come the group index, n − λ dn/dλ, and the dispersion of the group velocity, λ³/(2πc²) d²n/dλ². The lattice's part, which turns the dispersion negative in the infrared, is left out.

| Wavelength (nm) | Index | Group index | Dispersion (fs²/mm) |
| --- | --- | --- | --- |
| 1550 | 2.518 | 2.687 | 1752 |
| 2500 | 2.472 | 2.523 | 747 |

#### Excitons

The gap is indirect, so this is the exciton between the two band edges, and not the one that light makes directly. The band structure's run gave the edges' curvatures along x, y and z, as inverse masses in units of the free electron's: 0.241, 0.588, 1.207 for holes and 0.604, 1.633, 1.706 for electrons. Their means are 0.679 and 1.314, so the reduced mass is μ = 1/(0.679 + 1.314) = 0.502. With the electronic permittivity ε = 5.99, the hydrogen model binds an exciton by 13.606 eV × μ/ε² = 190 meV, at a radius of 0.529 Å × ε/μ = 6.3 Å. That radius is under 8 Å, the least at which the model is trusted here, so the number only says that the exciton is tightly bound.

#### As a solar absorber

A film of thickness d with a mirror behind it absorbs the share 1 − exp(−2αd) of each energy in the standard spectrum AM1.5G (ASTM G173, 1000 W/m²), which gives its short-circuit current J. Its dark current is taken as the emission of a perfect absorber with its gap of 1.2356 eV, without spin–orbit coupling, at 300 K: J₀ = 2πq (kT)³ (x² + 2x + 2) exp(−x)/(h³c²) = 1.14e-15 mA/cm², with q the electron's charge and x the gap over kT. So a weak edge lowers the current, and isn't allowed to raise the open-circuit voltage, V = kT ln(J/J₀ + 1)/q. The efficiency is the greatest power on the diode's curve, J × V × the fill factor, over the sunlight's. All the sunlight above the gap would give 38.3 mA/cm² and 33.1%, which is Shockley and Queisser's limit. Defects, reflection and transport are left out.

| Thickness (nm) | J (mA/cm²) | Share of the light above the gap (%) | V (V) | Fill factor | Efficiency (%) |
| --- | --- | --- | --- | --- | --- |
| 50 | 18.48 | 48 | 0.965 | 0.879 | 15.7 |
| 100 | 22.87 | 60 | 0.970 | 0.879 | 19.5 |
| 200 | 26.52 | 69 | 0.974 | 0.880 | 22.7 |
| 500 | 31.72 | 83 | 0.979 | 0.880 | 27.3 |
| 1000 | 34.93 | 91 | 0.981 | 0.880 | 30.2 |
| 2000 | 36.33 | 95 | 0.982 | 0.881 | 31.4 |
| 5000 | 36.57 | 96 | 0.983 | 0.881 | 31.6 |

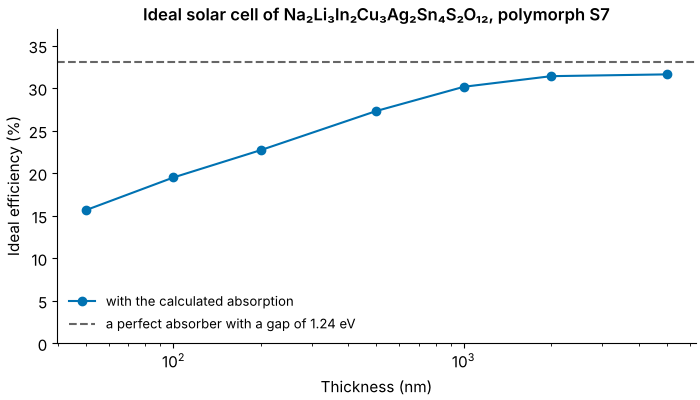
An ideal solar cell's efficiency against the film's thickness, with two passes of the light and a perfect absorber's dark current.

#### Error bars

Each value was found again from the coarser mesh's spectrum, and with the gap raised by its own error bar. Its error bar is the root of the sum of the two changes' squares. That covers the sampling of the Brillouin zone alone. The last column has each value with r²SCAN+rVV10's own gap, and so shows how much it hangs on the functional. Neither covers excitons, local fields or the lattice's motion.

|  | Finer mesh | Coarser mesh | Gap raised by its error bar | ± | With no shift |
| --- | --- | --- | --- | --- | --- |
| Mean electronic permittivity after the shift | 5.989 | 6.541 | 5.916 | 0.556 | 6.667 |
| Least principal permittivity | 4.770 | 4.782 | 4.731 | 0.041 | 5.108 |
| Greatest principal permittivity | 7.385 | 8.734 | 7.268 | 1.355 | 8.504 |
| Mean index at 1064 nm | 2.6395 | 2.8298 | 2.5974 | 0.1949 | – |
| Birefringence at 1064 nm without local fields | 0.8176 | 1.2611 | 0.7626 | 0.4469 | – |
| Energy at which absorption first reaches 1 per µm (eV) | 1.277 | 1.274 | 1.336 | 0.059 | 0.878 |
| Absorption 0.5 eV above the least direct gap (1/µm) | 3.13 | 5.61 | 3.24 | 2.48 | 2.28 |
| Absorption 1 eV above the least direct gap (1/µm) | 14.34 | 10.88 | 14.74 | 3.48 | 11.30 |
| Ideal solar efficiency of a 500 nm film (%) | 27.32 | 28.52 | 28.02 | 1.39 | 20.82 |
| Ideal solar efficiency of a 2 µm film (%) | 31.41 | 31.08 | 32.16 | 0.82 | 24.23 |
| Solar limit of a perfect absorber with the same gap (%) | 33.14 | 33.14 | 33.06 | 0.08 | 25.75 |
| Reflectance at 589 nm (%) | 33.47 | 37.32 | 32.41 | 3.99 | 21.87 |

The error bar of HSE06's gaps is the 0.0589 eV between its two meshes, and covers the mesh alone.

#### Limits

The shift rests on HSE06. Another hybrid can give another gap, which the error bars don't cover.

The exciton's radius is too small for the hydrogen model, so its binding is only a rough size.

Local fields differ between the axes, so they can change the birefringence by far more than its error bar here. A self-consistent response to a field includes them, and this spectrum doesn't.

Gaussians at a few k-points give the absorption just above the edge as separate bumps, and what they spill under the least direct gap is cut from ε₂ but kept in ε₁. So the onset and any thin film's efficiency are rough.



Further known sources of error: the limited number of empty bands.

## Carrier masses of Na2Li3In2Cu3Ag2Sn4S2O12 (S7)

The bands are VASP's, in r²SCAN, with a Hubbard U where the polymorph has one.

The values are those of state S7, which stands for the polymorph.

### The bands

The cell, in Å, is the one relaxed in r²SCAN+rVV10, with 60 atoms. Tensors below are in its Cartesian frame, directions in square brackets are the nearest short multiples of its vectors, within 8°, and k-points are fractions of its reciprocal vectors.

```
    8.9873    -0.0134    -0.0172
   -3.2761     8.7802    -0.0003
   -0.3456    -0.1419    10.7151
```

The density was found in r²SCAN without spin–orbit coupling, in VASP, with plane waves to 500 eV on a 3×3×3 mesh. rVV10, which serves the forces, is left out.

VASP printed these iterations, with the energy, its change and the residuals:

```
       N       E                     dE             d eps       ncg     rms          rms(c)
DAV:   1    -0.743759721242E+03   -0.74376E+03   -0.84199E+01 15225   0.105E+02    0.681E+01
DAV:   2    -0.807902369885E+03   -0.64143E+02   -0.19504E+03 14430   0.134E+02    0.279E+02
DAV:   3    -0.795857516806E+03    0.12045E+02   -0.13883E+02 17415   0.361E+01    0.158E+02
DAV:   4    -0.817126141461E+03   -0.21269E+02   -0.16344E+02 13110   0.961E+01    0.861E+01
DAV:   5    -0.738361373269E+03    0.78765E+02   -0.32018E+01 15825   0.445E+01    0.189E+01
DAV:   6    -0.731954011555E+03    0.64074E+01   -0.10954E+01 16290   0.269E+01    0.176E+01
DAV:   7    -0.731410282327E+03    0.54373E+00   -0.41216E+00 17415   0.115E+01    0.145E+01
DAV:   8    -0.731013494704E+03    0.39679E+00   -0.10548E+00 17160   0.559E+00    0.141E+01
DAV:   9    -0.729838999245E+03    0.11745E+01   -0.74901E-01 16470   0.129E+01    0.991E+00
DAV:  10    -0.728995489350E+03    0.84351E+00   -0.20817E+00 14610   0.214E+01    0.741E+00
DAV:  11    -0.729179839509E+03   -0.18435E+00   -0.20148E+00 16185   0.613E+00    0.554E+00
DAV:  12    -0.729221962825E+03   -0.42123E-01   -0.57853E-01 15615   0.324E+00    0.668E+00
DAV:  13    -0.729202399906E+03    0.19563E-01   -0.83634E-02 11565   0.175E+00    0.557E+00
DAV:  14    -0.729114755990E+03    0.87644E-01   -0.91488E-02 15705   0.377E+00    0.242E+00
DAV:  15    -0.729110370566E+03    0.43854E-02   -0.84168E-02 15915   0.148E+00    0.204E+00
DAV:  16    -0.729112696790E+03   -0.23262E-02   -0.39364E-02 11805   0.812E-01    0.152E+00
DAV:  17    -0.729112318375E+03    0.37842E-03   -0.10195E-02 12120   0.576E-01    0.141E+00
DAV:  18    -0.729110275183E+03    0.20432E-02   -0.33000E-03 10425   0.657E-01    0.823E-01
DAV:  19    -0.729109846090E+03    0.42909E-03   -0.43751E-03 11565   0.569E-01    0.646E-01
DAV:  20    -0.729109864020E+03   -0.17930E-04   -0.23490E-03 10185   0.258E-01    0.639E-01
DAV:  21    -0.729109996918E+03   -0.13290E-03   -0.50159E-04  8265   0.164E-01    0.631E-01
DAV:  22    -0.729109795880E+03    0.20104E-03   -0.14850E-04  6570   0.185E-01    0.552E-01
DAV:  23    -0.729109449245E+03    0.34664E-03   -0.19698E-04  6720   0.220E-01    0.399E-01
DAV:  24    -0.729109219829E+03    0.22942E-03   -0.81326E-04  8355   0.314E-01    0.206E-01
DAV:  25    -0.729109195470E+03    0.24359E-04   -0.67558E-04  8700   0.225E-01    0.142E-01
DAV:  26    -0.729109200841E+03   -0.53717E-05   -0.30043E-04  7335   0.168E-01    0.143E-01
DAV:  27    -0.729109219499E+03   -0.18657E-04   -0.10653E-04  5685   0.145E-01    0.139E-01
DAV:  28    -0.729109221060E+03   -0.15614E-05   -0.71634E-05  5670   0.161E-01
   1 F= -.72910922E+03 E0= -.72910922E+03  d E =-.465485E-13
```

Transport needs the bands' slopes within a few kT of each edge, which a uniform mesh smooths over where a valley is narrow. So the levels were found on a 6×6×4 mesh, and its spacing was then halved at some of the places where a band bends sharply near an edge, the sharpest first. That gave 209 distinct k-points, 76 of them on the uniform mesh. 9 valence and 5 conduction bands come within 1.2 eV of the edges, and BoltzTraP2 fitted each by a Fourier series that reaches 97 Å in real space. The density, the levels and the fit took 20236 s on 60 CPUs (AMD EPYC).

These are the levels in eV that VASP returned at the 160 k-points that come nearest to either edge, with the nearest first. V1 is the highest valence level and C1 the lowest conduction level.

| k | V3 | V2 | V1 | C1 | C2 | C3 |
| --- | --- | --- | --- | --- | --- | --- |
| (0.5, 0, 0) | 4.1440 | 4.3935 | 4.6330 | 5.4467 | 6.1140 | 6.4607 |
| (0, 0, 0) | 4.1554 | 4.3823 | 4.6834 | 5.6447 | 6.1426 | 6.4995 |
| (0.083, 0, 0) | 4.1546 | 4.3845 | 4.6799 | 5.6230 | 6.1383 | 6.4984 |
| (0, 0.083, 0) | 4.1546 | 4.3707 | 4.6758 | 5.6618 | 6.1458 | 6.5063 |
| (0.083, −0.083, 0) | 4.1520 | 4.3726 | 4.6758 | 5.6669 | 6.1448 | 6.4912 |
| (0.417, 0, 0) | 4.1453 | 4.3942 | 4.6363 | 5.4544 | 6.1147 | 6.4610 |
| (0.167, 0, 0) | 4.1528 | 4.3894 | 4.6705 | 5.5726 | 6.1298 | 6.4854 |
| (0.083, 0.083, 0) | 4.1551 | 4.3731 | 4.6696 | 5.6188 | 6.1406 | 6.5017 |
| (0.083, −0.083, −0.125) | 4.1463 | 4.3931 | 4.6695 | 5.6968 | 6.1781 | 6.4977 |
| (0.167, −0.083, 0) | 4.1483 | 4.3779 | 4.6695 | 5.6268 | 6.1372 | 6.5120 |
| (0.083, 0.083, 0.125) | 4.1498 | 4.3966 | 4.6673 | 5.6450 | 6.1666 | 6.5305 |
| (0.5, 0.083, 0) | 4.1394 | 4.3835 | 4.6311 | 5.4655 | 6.1213 | 6.4778 |
| (0.417, 0.083, 0) | 4.1415 | 4.3825 | 4.6313 | 5.4697 | 6.1223 | 6.4757 |
| (0, 0, 0.125) | 4.1514 | 4.3912 | 4.6593 | 5.6969 | 6.1914 | 6.4997 |
| (0.167, 0.083, 0) | 4.1536 | 4.3775 | 4.6590 | 5.5651 | 6.1340 | 6.4866 |
| (0.25, −0.083, 0) | 4.1451 | 4.3833 | 4.6587 | 5.5663 | 6.1292 | 6.4989 |
| (0.083, 0, 0.125) | 4.1505 | 4.3949 | 4.6584 | 5.6695 | 6.1868 | 6.5107 |
| (0.25, 0, 0) | 4.1506 | 4.3936 | 4.6577 | 5.5193 | 6.1222 | 6.4720 |
| (0.167, −0.167, 0) | 4.1421 | 4.3472 | 4.6553 | 5.7234 | 6.1488 | 6.4561 |
| (0.083, 0, −0.125) | 4.1500 | 4.3915 | 4.6547 | 5.6754 | 6.1877 | 6.4916 |
| (0, 0.167, 0) | 4.1521 | 4.3399 | 4.6537 | 5.7090 | 6.1529 | 6.5163 |
| (0.5, 0, 0.125) | 4.1362 | 4.4020 | 4.6189 | 5.4774 | 6.1562 | 6.4357 |
| (0.167, 0, 0.125) | 4.1478 | 4.4003 | 4.6525 | 5.6110 | 6.1763 | 6.5067 |
| (0.25, −0.083, −0.125) | 4.1351 | 4.4008 | 4.6524 | 5.6014 | 6.1564 | 6.4911 |
| (0.333, 0, 0) | 4.1480 | 4.3950 | 4.6452 | 5.4784 | 6.1172 | 6.4638 |
| (0.417, −0.083, 0) | 4.1402 | 4.3853 | 4.6367 | 5.4786 | 6.1215 | 6.4804 |
| (0.25, 0.083, 0.125) | 4.1422 | 4.4038 | 4.6493 | 5.5439 | 6.1392 | 6.5100 |
| (0.25, 0.167, 0.125) | 4.1379 | 4.3824 | 4.6492 | 5.5798 | 6.1117 | 6.5253 |
| (0.417, 0, 0.125) | 4.1376 | 4.4037 | 4.6239 | 5.4819 | 6.1551 | 6.4634 |
| (0.25, 0.083, 0) | 4.1504 | 4.3809 | 4.6471 | 5.5196 | 6.1283 | 6.4763 |
| (0.333, −0.083, 0) | 4.1425 | 4.3859 | 4.6467 | 5.5126 | 6.1239 | 6.4871 |
| (0.167, 0, −0.125) | 4.1470 | 4.3950 | 4.6456 | 5.6222 | 6.1805 | 6.4649 |
| (0.417, −0.417, −0.25) | 4.0913 | 4.3406 | 4.6441 | 5.7884 | 6.1204 | 6.4425 |
| (0.5, 0.417, 0.25) | 4.0888 | 4.3430 | 4.6438 | 5.7757 | 6.0986 | 6.4334 |
| (0.333, −0.333, −0.25) | 4.1012 | 4.3720 | 4.6436 | 5.7930 | 6.1589 | 6.4565 |
| (0.167, −0.333, −0.25) | 4.1227 | 4.3623 | 4.6434 | 5.8315 | 6.2404 | 6.4427 |
| (0.333, −0.417, −0.25) | 4.0981 | 4.3361 | 4.6433 | 5.8268 | 6.1235 | 6.4821 |
| (0.25, 0, 0.125) | 4.1445 | 4.4043 | 4.6431 | 5.5506 | 6.1656 | 6.4947 |
| (0.333, 0.167, 0.125) | 4.1292 | 4.3835 | 4.6430 | 5.5581 | 6.1050 | 6.5094 |
| (0.417, 0.417, 0.25) | 4.0904 | 4.3437 | 4.6428 | 5.8027 | 6.0493 | 6.4529 |
| (0.333, 0.083, 0) | 4.1459 | 4.3822 | 4.6370 | 5.4879 | 6.1244 | 6.4737 |
| (0.333, 0.417, 0.25) | 4.0966 | 4.3429 | 4.6411 | 5.8602 | 5.9855 | 6.4718 |
| (0.25, −0.417, −0.25) | 4.1082 | 4.3301 | 4.6410 | 5.8508 | 6.1424 | 6.4979 |
| (0.417, 0.5, 0.25) | 4.0904 | 4.3188 | 4.6410 | 5.8221 | 6.0982 | 6.4736 |
| (0.25, 0.25, 0.125) | 4.1304 | 4.3469 | 4.6408 | 5.6502 | 6.0868 | 6.5330 |
| (0.333, 0.5, 0.25) | 4.0944 | 4.3179 | 4.6405 | 5.8822 | 6.0526 | 6.5044 |
| (0, 0.083, −0.125) | 4.1531 | 4.3684 | 4.6405 | 5.7266 | 6.2031 | 6.4897 |
| (0.5, 0.5, 0.25) | 4.0895 | 4.3179 | 4.6403 | 5.8004 | 6.1048 | 6.4455 |
| (0.5, 0.167, 0.125) | 4.1177 | 4.3849 | 4.6403 | 5.5472 | 6.1143 | 6.4764 |
| (0.167, −0.083, 0.125) | 4.1474 | 4.3782 | 4.6401 | 5.6759 | 6.1961 | 6.5018 |
| (0.417, 0, −0.125) | 4.1374 | 4.4013 | 4.6192 | 5.4902 | 6.1603 | 6.4158 |
| (0.333, 0.083, 0.125) | 4.1362 | 4.4040 | 4.6399 | 5.5127 | 6.1320 | 6.4934 |
| (0.417, 0.167, 0.125) | 4.1216 | 4.3840 | 4.6398 | 5.5461 | 6.1069 | 6.4893 |
| (0.5, 0.333, 0.25) | 4.0927 | 4.3770 | 4.6393 | 5.7431 | 6.0779 | 6.3922 |
| (0.333, −0.167, 0) | 4.1330 | 4.3579 | 4.6392 | 5.5906 | 6.1382 | 6.5267 |
| (0.417, 0.25, 0.125) | 4.1119 | 4.3517 | 4.6389 | 5.6221 | 6.0899 | 6.5202 |
| (0.25, 0.417, 0.25) | 4.1068 | 4.3401 | 4.6388 | 5.8746 | 5.9820 | 6.4633 |
| (0.25, 0.5, 0.25) | 4.1020 | 4.3151 | 4.6384 | 5.9286 | 6.0212 | 6.4844 |
| (0.417, 0.5, −0.25) | 4.0919 | 4.3150 | 4.6382 | 5.8243 | 6.0743 | 6.4487 |
| (0, 0.333, 0.25) | 4.1369 | 4.3613 | 4.6375 | 5.7726 | 6.1921 | 6.4883 |
| (0.167, 0.167, 0) | 4.1504 | 4.3462 | 4.6369 | 5.6000 | 6.1472 | 6.5071 |
| (0.167, 0.417, 0.25) | 4.1183 | 4.3352 | 4.6359 | 5.8228 | 6.0602 | 6.4498 |
| (0.333, 0.333, 0.25) | 4.1041 | 4.3765 | 4.6355 | 5.7913 | 5.9906 | 6.4255 |
| (0.5, 0.083, −0.125) | 4.1388 | 4.3834 | 4.6080 | 5.4948 | 6.1735 | 6.4527 |
| (0.333, 0.5, −0.25) | 4.0981 | 4.3099 | 4.6346 | 5.8750 | 6.0365 | 6.4793 |
| (0.167, 0.5, 0.25) | 4.1117 | 4.3103 | 4.6345 | 5.8784 | 6.0884 | 6.4545 |
| (0.25, 0, −0.125) | 4.1437 | 4.3988 | 4.6345 | 5.5651 | 6.1730 | 6.4355 |
| (0.333, −0.417, 0.25) | 4.0994 | 4.3077 | 4.6345 | 5.8872 | 6.1225 | 6.4824 |
| (0.5, 0.083, 0.125) | 4.1275 | 4.4028 | 4.6312 | 5.4959 | 6.1341 | 6.4455 |
| (0.417, −0.083, −0.125) | 4.1279 | 4.4034 | 4.6342 | 5.5123 | 6.1400 | 6.4404 |
| (0.167, 0.333, 0.25) | 4.1274 | 4.3702 | 4.6340 | 5.7690 | 6.0682 | 6.4496 |
| (0.25, −0.417, 0.25) | 4.1051 | 4.3045 | 4.6336 | 5.9512 | 6.1009 | 6.4811 |
| (0.417, −0.417, 0.25) | 4.0962 | 4.3090 | 4.6335 | 5.8278 | 6.1209 | 6.4534 |
| (0.083, 0.417, 0.25) | 4.1274 | 4.3293 | 4.6334 | 5.7874 | 6.1340 | 6.4478 |
| (0.417, 0.083, 0.125) | 4.1306 | 4.4031 | 4.6333 | 5.4968 | 6.1308 | 6.4691 |
| (0.333, 0, 0.125) | 4.1408 | 4.4052 | 4.6327 | 5.5058 | 6.1582 | 6.4814 |
| (0, 0.417, 0.25) | 4.1309 | 4.3244 | 4.6325 | 5.7810 | 6.1862 | 6.4611 |
| (0.5, 0.417, −0.25) | 4.0954 | 4.3084 | 4.6308 | 5.8115 | 6.0823 | 6.4289 |
| (0.417, −0.167, 0) | 4.1304 | 4.3586 | 4.6303 | 5.5422 | 6.1367 | 6.5172 |
| (0.167, −0.417, 0.25) | 4.1127 | 4.2999 | 4.6301 | 5.9341 | 6.1371 | 6.4558 |
| (0.25, 0.5, −0.25) | 4.1074 | 4.3036 | 4.6300 | 5.8836 | 6.0605 | 6.4942 |
| (0.083, 0.5, 0.25) | 4.1202 | 4.3043 | 4.6294 | 5.8275 | 6.1558 | 6.4368 |
| (0, 0.167, 0.25) | 4.1416 | 4.4246 | 4.6289 | 5.7911 | 6.2480 | 6.5276 |
| (0.25, 0.167, 0) | 4.1448 | 4.3498 | 4.6288 | 5.5616 | 6.1438 | 6.5015 |
| (0.167, −0.167, −0.25) | 4.1287 | 4.4250 | 4.6278 | 5.8164 | 6.2470 | 6.5031 |
| (0.417, 0.417, −0.25) | 4.0975 | 4.3053 | 4.6266 | 5.8444 | 6.0241 | 6.4291 |
| (0.417, 0.083, −0.125) | 4.1410 | 4.3811 | 4.6052 | 5.5042 | 6.1770 | 6.4231 |
| (0.167, 0.5, −0.25) | 4.1169 | 4.2984 | 4.6256 | 5.8447 | 6.1362 | 6.4727 |
| (0, 0.5, 0.25) | 4.1247 | 4.2989 | 4.6251 | 5.8044 | 6.1920 | 6.4363 |
| (0.333, −0.333, 0.25) | 4.1096 | 4.3151 | 4.6249 | 5.8581 | 6.1684 | 6.4484 |
| (0.333, 0, −0.125) | 4.1404 | 4.4009 | 4.6249 | 5.5196 | 6.1661 | 6.4163 |
| (0.417, −0.083, 0.125) | 4.1393 | 4.3858 | 4.6149 | 5.5057 | 6.1740 | 6.4715 |
| (0.083, −0.417, 0.25) | 4.1198 | 4.2944 | 4.6243 | 5.8772 | 6.1899 | 6.4308 |
| (0.5, 0.167, 0) | 4.1294 | 4.3567 | 4.6242 | 5.5205 | 6.1375 | 6.5119 |
| (0.333, −0.083, 0.125) | 4.1414 | 4.3866 | 4.6241 | 5.5421 | 6.1789 | 6.4816 |
| (0.167, 0.083, −0.125) | 4.1521 | 4.3727 | 4.6238 | 5.6190 | 6.1966 | 6.4363 |
| (0.083, 0.5, −0.25) | 4.1235 | 4.2966 | 4.6236 | 5.8121 | 6.1874 | 6.4498 |
| (0.333, 0.167, 0) | 4.1378 | 4.3522 | 4.6234 | 5.5356 | 6.1413 | 6.5038 |
| (0.167, −0.333, 0.25) | 4.1211 | 4.3058 | 4.6232 | 5.9722 | 6.1892 | 6.4462 |
| (0.417, 0.167, 0) | 4.1319 | 4.3543 | 4.6218 | 5.5207 | 6.1393 | 6.5087 |
| (0.333, 0.417, −0.25) | 4.1032 | 4.3000 | 4.6212 | 5.9076 | 5.9717 | 6.4431 |
| (0.167, 0.167, 0.25) | 4.1374 | 4.4312 | 4.6199 | 5.6912 | 6.1803 | 6.4765 |
| (0.333, −0.167, −0.25) | 4.1122 | 4.4308 | 4.6180 | 5.7020 | 6.1905 | 6.3506 |
| (0.5, 0.333, −0.25) | 4.1056 | 4.3164 | 4.6178 | 5.7724 | 6.0986 | 6.4011 |
| (0, 0.417, −0.25) | 4.1240 | 4.2896 | 4.6178 | 5.8371 | 6.2078 | 6.4162 |
| (0.417, −0.417, 0.375) | 4.0875 | 4.3823 | 4.6144 | 5.8897 | 6.1793 | 6.2840 |
| (0.25, −0.417, 0.375) | 4.1018 | 4.3806 | 4.6137 | 5.9969 | 6.1788 | 6.3136 |
| (0.083, 0.417, −0.25) | 4.1239 | 4.2873 | 4.6133 | 5.8270 | 6.1855 | 6.4116 |
| (0.417, −0.417, −0.125) | 4.0985 | 4.2861 | 4.6131 | 5.8207 | 6.1134 | 6.5017 |
| (0.417, 0.417, 0.125) | 4.0973 | 4.2867 | 4.6121 | 5.7972 | 6.0935 | 6.5731 |
| (0.417, 0.417, −0.375) | 4.0895 | 4.3777 | 4.6117 | 5.9158 | 6.0902 | 6.2546 |
| (0, 0.333, −0.25) | 4.1309 | 4.2964 | 4.6112 | 5.8670 | 6.2332 | 6.4063 |
| (0.083, −0.417, 0.375) | 4.1206 | 4.3723 | 4.6110 | 5.9267 | 6.1960 | 6.3412 |
| (0.333, 0.167, 0.25) | 4.1200 | 4.4329 | 4.6109 | 5.6376 | 6.1345 | 6.3698 |
| (0.5, 0.167, 0.25) | 4.1073 | 4.4318 | 4.6102 | 5.6312 | 6.1468 | 6.2994 |
| (0.5, 0.25, 0) | 4.1180 | 4.3215 | 4.6100 | 5.6061 | 6.1502 | 6.5277 |
| (0, 0.417, −0.375) | 4.1253 | 4.3669 | 4.6092 | 5.8899 | 6.1781 | 6.3614 |
| (0.5, 0.5, 0.375) | 4.0809 | 4.3983 | 4.6083 | 5.8583 | 6.1714 | 6.2665 |
| (0.167, −0.167, 0.25) | 4.1370 | 4.3602 | 4.6082 | 5.8720 | 6.2850 | 6.4602 |
| (0, 0, 0.25) | 4.1430 | 4.4148 | 4.6081 | 5.8352 | 6.3116 | 6.5022 |
| (0.25, −0.417, −0.125) | 4.1102 | 4.2752 | 4.6080 | 5.9344 | 6.1175 | 6.3620 |
| (0.417, 0.5, 0.375) | 4.0828 | 4.3998 | 4.6079 | 5.8797 | 6.1633 | 6.2929 |
| (0.417, 0.5, −0.375) | 4.0841 | 4.3955 | 4.6079 | 5.8792 | 6.1498 | 6.2702 |
| (0.083, 0.417, −0.375) | 4.1243 | 4.3634 | 4.6078 | 5.8828 | 6.1739 | 6.3317 |
| (0.333, 0.083, −0.125) | 4.1451 | 4.3792 | 4.6073 | 5.5287 | 6.1830 | 6.4087 |
| (0.417, −0.167, 0.125) | 4.1342 | 4.3545 | 4.6072 | 5.5678 | 6.1791 | 6.4848 |
| (0.333, 0.5, −0.375) | 4.0921 | 4.3912 | 4.6069 | 5.9195 | 6.1214 | 6.3138 |
| (0.333, 0.5, 0.375) | 4.0894 | 4.4003 | 4.6067 | 5.9363 | 6.1210 | 6.3322 |
| (0.417, 0.25, 0) | 4.1198 | 4.3184 | 4.6064 | 5.6011 | 6.1534 | 6.5211 |
| (0.167, 0, 0.25) | 4.1386 | 4.4238 | 4.6063 | 5.7187 | 6.2953 | 6.5152 |
| (0.333, 0.333, −0.25) | 4.1133 | 4.3075 | 4.6063 | 5.8164 | 6.0561 | 6.3845 |
| (0.25, 0.417, 0.125) | 4.1088 | 4.2791 | 4.6061 | 5.8517 | 6.0525 | 6.5538 |
| (0.25, 0.5, 0.375) | 4.0997 | 4.3992 | 4.6050 | 5.9682 | 6.1053 | 6.3132 |
| (0.25, 0.25, 0) | 4.1346 | 4.3107 | 4.6046 | 5.6356 | 6.1585 | 6.5218 |
| (0.333, 0.25, 0) | 4.1259 | 4.3148 | 4.6046 | 5.6137 | 6.1563 | 6.5199 |
| (0.167, 0.5, 0.375) | 4.1112 | 4.3960 | 4.6035 | 5.9192 | 6.1666 | 6.2860 |
| (0.333, −0.167, 0.25) | 4.1277 | 4.3707 | 4.6033 | 5.6943 | 6.2523 | 6.4427 |
| (0.083, 0.5, −0.375) | 4.1227 | 4.3825 | 4.6027 | 5.8519 | 6.2103 | 6.3391 |
| (0.083, 0.5, 0.375) | 4.1207 | 4.3910 | 4.6025 | 5.8685 | 6.1943 | 6.3098 |
| (0, 0.5, 0.375) | 4.1250 | 4.3857 | 4.6022 | 5.8447 | 6.1980 | 6.3433 |
| (0, 0.167, −0.25) | 4.1446 | 4.3499 | 4.6016 | 5.8789 | 6.2908 | 6.4351 |
| (0.167, 0.333, −0.25) | 4.1274 | 4.2965 | 4.6014 | 5.8208 | 6.1592 | 6.3686 |
| (0.5, 0.167, −0.125) | 4.1335 | 4.3524 | 4.5998 | 5.5476 | 6.1753 | 6.4819 |
| (0.167, 0, −0.25) | 4.1357 | 4.4159 | 4.5984 | 5.7517 | 6.2975 | 6.3803 |
| (0.417, 0.5, 0.125) | 4.0981 | 4.2713 | 4.5982 | 5.8475 | 6.1121 | 6.5661 |
| (0.333, 0.5, 0.125) | 4.0986 | 4.2685 | 4.5975 | 5.9002 | 6.0852 | 6.5551 |
| (0.5, 0.5, 0.125) | 4.0982 | 4.2719 | 4.5972 | 5.8300 | 6.1082 | 6.5532 |
| (0.333, −0.333, 0) | 4.1105 | 4.2859 | 4.5965 | 5.8312 | 6.1532 | 6.4377 |
| (0.333, −0.417, −0.375) | 4.0919 | 4.4203 | 4.5964 | 5.8843 | 6.2019 | 6.3142 |
| (0.5, 0.417, 0.375) | 4.0814 | 4.4257 | 4.5956 | 5.8451 | 6.1632 | 6.2579 |
| (0.333, 0, 0.25) | 4.1280 | 4.4280 | 4.5950 | 5.5925 | 6.2632 | 6.3976 |
| (0.083, 0.417, 0.125) | 4.1270 | 4.2678 | 4.5947 | 5.8407 | 6.1065 | 6.5411 |
| (0.417, 0.167, −0.125) | 4.1356 | 4.3491 | 4.5946 | 5.5524 | 6.1776 | 6.4598 |
| (0.417, 0.5, −0.125) | 4.0982 | 4.2699 | 4.5946 | 5.8561 | 6.0822 | 6.5174 |
| (0.167, −0.333, 0) | 4.1236 | 4.2729 | 4.5939 | 5.9681 | 6.1483 | 6.3301 |
| (0.333, −0.417, 0.125) | 4.1032 | 4.2692 | 4.5938 | 5.9075 | 6.1211 | 6.4891 |
| (0.5, 0.25, −0.125) | 4.1231 | 4.3176 | 4.5937 | 5.6297 | 6.1512 | 6.5064 |
| (0.25, 0.5, 0.125) | 4.1027 | 4.2639 | 4.5935 | 5.9567 | 6.0446 | 6.5649 |
| (0.333, 0.167, −0.125) | 4.1406 | 4.3455 | 4.5930 | 5.5728 | 6.1854 | 6.4339 |
| (0.333, 0.417, 0.375) | 4.0922 | 4.4277 | 4.5916 | 5.9393 | 6.0396 | 6.3062 |

BoltzTraP2 returned 4.6834 eV for the valence band's top and 5.4468 eV for the conduction band's bottom. Their difference is a gap of 0.763 eV, against 0.788 eV in the run that relaxed the cell, which had rVV10 and other settings. A semilocal gap is too narrow, and a hybrid functional widens it by mixing in exact exchange. In separate runs in our DFT code, the dielectric-dependent hybrid of r²SCAN made this state's gap 0.772 eV wider than r²SCAN did, so for transport the two sides were moved that much further apart. That matters only for carriers that heat excites across it, and leaves the masses as they are.

A series can swing between its points, so 36 further k-points beside the edges were calculated and kept out of the fit:

| k | V1 calculated | V1 fitted | C1 calculated | C1 fitted |
| --- | --- | --- | --- | --- |
| (−0.012, −0.007, 0.007) | 4.6830 | 4.6830 | 5.6444 | 5.6443 |
| (−0.009, 0.019, −0.039) | 4.6790 | 4.6788 | 5.6529 | 5.6534 |
| (0.032, −0.047, −0.024) | 4.6825 | 4.6825 | 5.6527 | 5.6531 |
| (0.059, 0.038, −0.102) | 4.6555 | 4.6551 | 5.6705 | 5.6714 |
| (−0.012, 0.159, 0.007) | 4.6589 | 4.6584 | 5.7090 | 5.7090 |
| (−0.009, 0.185, −0.039) | 4.6357 | 4.6385 | 5.7423 | 5.7433 |
| (0.032, 0.12, −0.024) | 4.6594 | 4.6602 | 5.6688 | 5.6683 |
| (0.059, 0.205, −0.102) | 4.6064 | 4.6126 | 5.7310 | 5.7312 |
| (0.155, −0.007, 0.007) | 4.6725 | 4.6726 | 5.5833 | 5.5834 |
| (0.158, 0.019, −0.039) | 4.6651 | 4.6650 | 5.5794 | 5.5795 |
| (0.199, −0.047, −0.024) | 4.6679 | 4.6678 | 5.5766 | 5.5767 |
| (0.226, 0.038, −0.102) | 4.6352 | 4.6348 | 5.5617 | 5.5621 |
| (0.155, −0.174, 0.007) | 4.6521 | 4.6526 | 5.7416 | 5.7417 |
| (0.158, −0.148, −0.039) | 4.6679 | 4.6659 | 5.6980 | 5.6983 |
| (0.199, −0.214, −0.024) | 4.6471 | 4.6450 | 5.7668 | 5.7696 |
| (0.226, −0.129, −0.102) | 4.6646 | 4.6619 | 5.6443 | 5.6446 |
| (0.322, −0.007, 0.007) | 4.6474 | 4.6474 | 5.4843 | 5.4844 |
| (0.325, 0.019, −0.039) | 4.6405 | 4.6404 | 5.4858 | 5.4859 |
| (0.365, −0.047, −0.024) | 4.6433 | 4.6433 | 5.4808 | 5.4807 |
| (0.392, 0.038, −0.102) | 4.6186 | 4.6183 | 5.4870 | 5.4876 |
| (0.322, 0.159, 0.007) | 4.6274 | 4.6274 | 5.5329 | 5.5329 |
| (0.325, 0.185, −0.039) | 4.6085 | 4.6083 | 5.5584 | 5.5588 |
| (0.365, 0.12, −0.024) | 4.6240 | 4.6239 | 5.4990 | 5.4990 |
| (0.392, 0.205, −0.102) | 4.5922 | 4.5918 | 5.5788 | 5.5798 |
| (0.488, −0.007, 0.007) | 4.6330 | 4.6330 | 5.4471 | 5.4471 |
| (0.491, 0.019, −0.039) | 4.6302 | 4.6301 | 5.4508 | 5.4513 |
| (−0.468, −0.047, −0.024) | 4.6338 | 4.6338 | 5.4541 | 5.4543 |
| (−0.441, 0.038, −0.102) | 4.6221 | 4.6220 | 5.4741 | 5.4750 |
| (0.488, −0.007, 0.257) | 4.5831 | 4.5828 | 5.5711 | 5.5728 |
| (0.491, 0.019, 0.211) | 4.5995 | 4.5998 | 5.5329 | 5.5286 |
| (−0.468, −0.047, 0.226) | 4.5881 | 4.5883 | 5.5528 | 5.5501 |
| (−0.441, 0.038, 0.148) | 4.6200 | 4.6201 | 5.5027 | 5.5017 |
| (0.488, 0.159, 0.007) | 4.6261 | 4.6262 | 5.5134 | 5.5134 |
| (0.491, 0.185, −0.039) | 4.6118 | 4.6117 | 5.5393 | 5.5401 |
| (−0.468, 0.12, −0.024) | 4.6262 | 4.6261 | 5.4898 | 5.4901 |
| (−0.441, 0.205, −0.102) | 4.6037 | 4.6038 | 5.5884 | 5.5894 |

Over all the bands, weighted by how near each level is to its edge, the root mean square miss is 1.1 meV. The series doesn't overshoot the calculated edges.

### Valleys and band edges

A valley is a minimum of a band's distance from the gap. Minima with a barrier of under 15 meV between them count as one valley, which is placed at a point of symmetry if it holds one, and its depth is that of its lowest point. These lie within 0.3 eV of their edge. Copies are those that symmetry makes, less any that are joined in that way, and more copies or bands hold more carriers at the same energy.

| Carriers | k | Depth (eV) | Copies | Bands |
| --- | --- | --- | --- | --- |
| holes | (0, 0, 0) | 0.000 | 1 | 1 |
| holes | (0.5, 0.5, 0.5) | 0.205 | 1 | 1 |
| electrons | (0.5, 0, 0) | 0.000 | 1 | 1 |

The highest valence band is 0.16 eV wide among the calculated points, and the lowest conduction band 0.78 eV.

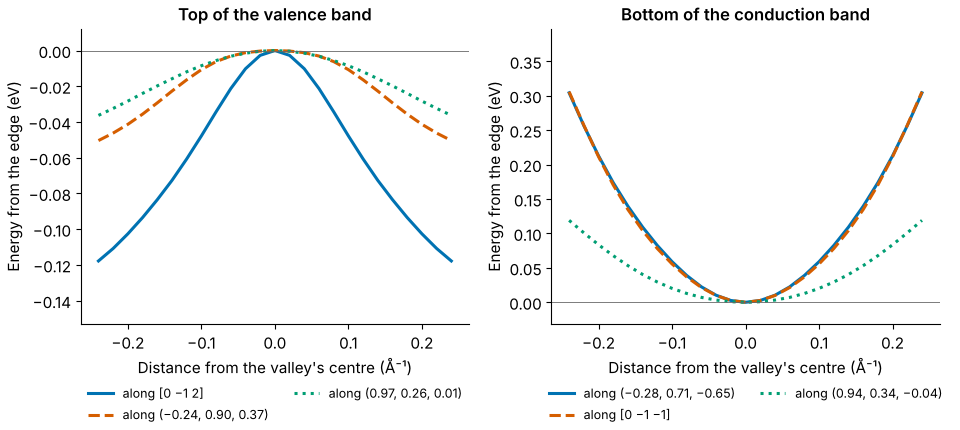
The interpolated bands of Na2Li3In2Cu3Ag2Sn4S2O12 (S7) near each edge, in r²SCAN, along the three principal axes of that side's conductivity. Thick lines are the band at the edge, and thin ones any of the next three that come into view. The two panels have their own scales.

The band at the holes' edge, in eV from that edge, through k = (0, 0, 0):

| Distance (Å⁻¹) | Along [0 −1 2] | Along (−0.24, 0.90, 0.37) | Along (0.97, 0.26, 0.01) |
| --- | --- | --- | --- |
| −0.24 | −0.1178 | −0.0504 | −0.0363 |
| −0.22 | −0.1108 | −0.0462 | −0.0324 |
| −0.20 | −0.1026 | −0.0413 | −0.0283 |
| −0.18 | −0.0935 | −0.0356 | −0.0240 |
| −0.16 | −0.0835 | −0.0293 | −0.0198 |
| −0.14 | −0.0727 | −0.0227 | −0.0158 |
| −0.12 | −0.0607 | −0.0164 | −0.0119 |
| −0.10 | −0.0478 | −0.0107 | −0.0085 |
| −0.08 | −0.0343 | −0.0062 | −0.0056 |
| −0.06 | −0.0213 | −0.0031 | −0.0032 |
| −0.04 | −0.0102 | −0.0012 | −0.0015 |
| −0.02 | −0.0027 | −0.0003 | −0.0004 |
| 0.00 | 0.0000 | 0.0000 | 0.0000 |
| 0.02 | −0.0027 | −0.0003 | −0.0004 |
| 0.04 | −0.0102 | −0.0012 | −0.0015 |
| 0.06 | −0.0213 | −0.0031 | −0.0032 |
| 0.08 | −0.0343 | −0.0062 | −0.0056 |
| 0.10 | −0.0478 | −0.0107 | −0.0085 |
| 0.12 | −0.0607 | −0.0164 | −0.0119 |
| 0.14 | −0.0727 | −0.0227 | −0.0158 |
| 0.16 | −0.0835 | −0.0293 | −0.0198 |
| 0.18 | −0.0935 | −0.0356 | −0.0240 |
| 0.20 | −0.1026 | −0.0413 | −0.0283 |
| 0.22 | −0.1108 | −0.0462 | −0.0324 |
| 0.24 | −0.1178 | −0.0504 | −0.0363 |

Its rise is its mean move away from the gap at ±0.04 Å⁻¹, and a parabola has m/mₑ = 3.81 eV Å² × k² over that rise. These masses are the fitted series' at this one point, and the next section's average over all the warm carriers.

| Along | Rise (meV) | Mass (mₑ) |
| --- | --- | --- |
| [0 −1 2] | 10.20 | 0.60 |
| (−0.24, 0.90, 0.37) | 1.20 | 5.1 |
| (0.97, 0.26, 0.01) | 1.50 | 4.1 |

The band at the electrons' edge, in eV from that edge, through k = (0.5, 0, 0):

| Distance (Å⁻¹) | Along (−0.28, 0.71, −0.65) | Along [0 −1 −1] | Along (0.94, 0.34, −0.04) |
| --- | --- | --- | --- |
| −0.24 | 0.3042 | 0.3057 | 0.1189 |
| −0.22 | 0.2565 | 0.2571 | 0.1008 |
| −0.20 | 0.2127 | 0.2114 | 0.0835 |
| −0.18 | 0.1737 | 0.1703 | 0.0676 |
| −0.16 | 0.1394 | 0.1346 | 0.0531 |
| −0.14 | 0.1091 | 0.1041 | 0.0403 |
| −0.12 | 0.0824 | 0.0779 | 0.0293 |
| −0.10 | 0.0589 | 0.0556 | 0.0201 |
| −0.08 | 0.0388 | 0.0367 | 0.0127 |
| −0.06 | 0.0223 | 0.0213 | 0.0070 |
| −0.04 | 0.0101 | 0.0098 | 0.0031 |
| −0.02 | 0.0025 | 0.0025 | 0.0007 |
| 0.00 | −0.0001 | −0.0001 | −0.0001 |
| 0.02 | 0.0025 | 0.0025 | 0.0007 |
| 0.04 | 0.0101 | 0.0098 | 0.0031 |
| 0.06 | 0.0223 | 0.0213 | 0.0070 |
| 0.08 | 0.0388 | 0.0367 | 0.0127 |
| 0.10 | 0.0589 | 0.0556 | 0.0201 |
| 0.12 | 0.0824 | 0.0779 | 0.0293 |
| 0.14 | 0.1091 | 0.1041 | 0.0403 |
| 0.16 | 0.1394 | 0.1346 | 0.0531 |
| 0.18 | 0.1737 | 0.1703 | 0.0676 |
| 0.20 | 0.2127 | 0.2114 | 0.0835 |
| 0.22 | 0.2565 | 0.2571 | 0.1008 |
| 0.24 | 0.3042 | 0.3057 | 0.1189 |

Its rises and masses are found in the same way.

| Along | Rise (meV) | Mass (mₑ) |
| --- | --- | --- |
| (−0.28, 0.71, −0.65) | 10.20 | 0.60 |
| [0 −1 −1] | 9.90 | 0.62 |
| (0.94, 0.34, −0.04) | 3.20 | 1.9 |

### Effective masses

The mass that counts for conduction averages over every valley and band that the carriers occupy. With one time τ between collisions, σ = ne²τ/m, so the calculated σ/τ and n give the tensor 1/m without any knowledge of τ.

For holes at 300 K, BoltzTraP2 returned these densities and conductivities, with σ/τ in 10¹⁶ S/(m s):

| Fermi level into the band (eV) | Holes per cm³ | xx | xy | xz | yy | yz | zz |
| --- | --- | --- | --- | --- | --- | --- | --- |
| −0.250 | 1.21×10¹⁶ | 0.0018 | −0.0017 | 0.0023 | 0.0083 | −0.0103 | 0.0307 |
| −0.230 | 2.62×10¹⁶ | 0.0039 | −0.0037 | 0.0050 | 0.0180 | −0.0223 | 0.0666 |
| −0.210 | 5.68×10¹⁶ | 0.0085 | −0.0079 | 0.0109 | 0.0390 | −0.0483 | 0.1443 |
| −0.190 | 1.23×10¹⁷ | 0.0184 | −0.0172 | 0.0237 | 0.0845 | −0.1046 | 0.3127 |
| −0.170 | 2.67×10¹⁷ | 0.0399 | −0.0372 | 0.0513 | 0.1832 | −0.2268 | 0.6777 |
| −0.150 | 5.78×10¹⁷ | 0.0865 | −0.0807 | 0.1111 | 0.3968 | −0.4912 | 1.4682 |
| −0.130 | 1.25×10¹⁸ | 0.1871 | −0.1746 | 0.2404 | 0.8589 | −1.0633 | 3.1792 |
| −0.110 | 2.71×10¹⁸ | 0.4038 | −0.3776 | 0.5196 | 1.8559 | −2.2983 | 6.8759 |
| −0.090 | 5.84×10¹⁸ | 0.8679 | −0.8137 | 1.1195 | 3.9956 | −4.9510 | 14.8323 |
| −0.070 | 1.26×10¹⁹ | 1.8470 | −1.7423 | 2.3954 | 8.5366 | −10.5906 | 31.8199 |
| −0.050 | 2.67×10¹⁹ | 3.8533 | −3.6810 | 5.0521 | 17.9527 | −22.3270 | 67.4915 |
| −0.030 | 5.59×10¹⁹ | 7.7349 | −7.5739 | 10.3555 | 36.6081 | −45.7379 | 139.9740 |

Between those rows, the 1.0×10¹⁷ holes per cm³ of a net doping of 10¹⁷ have this σ/τ, in the same unit:

```
    0.0150    -0.0140     0.0192
   -0.0140     0.0687    -0.0851
    0.0192    -0.0851     0.2542
```

Dividing by ne²/mₑ = 0.2818, also in that unit, gives 1/m in 1/mₑ:

```
    0.053    -0.050     0.068
   -0.050     0.244    -0.302
    0.068    -0.302     0.902
```

Its principal masses are 0.97 along [0 −1 2], 7.6 along (−0.24, 0.90, 0.37) and 24 along (0.97, 0.26, 0.01). The conductivity mass of grains side by side is their harmonic mean, 2.50 mₑ. The Fermi level lies 0.195 eV from the edge, inside the gap, where one parabolic band of free electrons would hold 1.31×10¹⁶ per cm³. The density-of-states mass is therefore (1.00×10¹⁷/1.31×10¹⁶)^(2/3) = 3.87 mₑ.

With four different tenths of the k-points left out of the fit, though never the two at the edges, the conductivity mass is 2.545, 2.560, 2.534 and 2.519. Its largest change, 0.057 mₑ, is taken as the error from the sampling.

For electrons at 300 K, BoltzTraP2 returned these densities and conductivities, with σ/τ in 10¹⁶ S/(m s):

| Fermi level into the band (eV) | Electrons per cm³ | xx | xy | xz | yy | yz | zz |
| --- | --- | --- | --- | --- | --- | --- | --- |
| −0.195 | 1.16×10¹⁶ | 0.0221 | −0.0097 | 0.0016 | 0.0454 | −0.0013 | 0.0483 |
| −0.175 | 2.51×10¹⁶ | 0.0480 | −0.0209 | 0.0035 | 0.0984 | −0.0028 | 0.1046 |
| −0.155 | 5.45×10¹⁶ | 0.1039 | −0.0453 | 0.0076 | 0.2131 | −0.0061 | 0.2267 |
| −0.135 | 1.18×10¹⁷ | 0.2250 | −0.0982 | 0.0164 | 0.4616 | −0.0131 | 0.4910 |
| −0.115 | 2.55×10¹⁷ | 0.4867 | −0.2123 | 0.0355 | 0.9983 | −0.0285 | 1.0619 |
| −0.095 | 5.50×10¹⁷ | 1.0501 | −0.4578 | 0.0765 | 2.1538 | −0.0615 | 2.2909 |
| −0.075 | 1.18×10¹⁸ | 2.2536 | −0.9812 | 0.1642 | 4.6223 | −0.1323 | 4.9161 |
| −0.055 | 2.51×10¹⁸ | 4.7831 | −2.0772 | 0.3482 | 9.8112 | −0.2823 | 10.4332 |
| −0.035 | 5.21×10¹⁸ | 9.9337 | −4.2917 | 0.7220 | 20.3786 | −0.5929 | 21.6664 |
| −0.015 | 1.04×10¹⁹ | 19.8370 | −8.4877 | 1.4366 | 40.7049 | −1.2100 | 43.2806 |
| +0.005 | 1.96×10¹⁹ | 37.2536 | −15.6813 | 2.6788 | 76.4757 | −2.3607 | 81.4297 |
| +0.025 | 3.42×10¹⁹ | 64.5819 | −26.5389 | 4.5846 | 132.6680 | −4.3402 | 141.9730 |
| +0.045 | 5.47×10¹⁹ | 102.7150 | −40.9388 | 7.1436 | 211.2370 | −7.4767 | 228.6460 |
| +0.065 | 8.12×10¹⁹ | 150.8540 | −58.1219 | 10.1889 | 310.8040 | −12.1184 | 343.0140 |

Between those rows, the 1.0×10¹⁷ electrons per cm³ of a net doping of 10¹⁷ have this σ/τ, in the same unit:

```
    0.1908    -0.0832     0.0139
   -0.0832     0.3913    -0.0111
    0.0139    -0.0111     0.4162
```

Dividing by ne²/mₑ = 0.2818, also in that unit, gives 1/m in 1/mₑ:

```
    0.677    -0.295     0.049
   -0.295     1.389    -0.040
    0.049    -0.040     1.477
```

Its principal masses are 0.65 along (−0.28, 0.71, −0.65), 0.70 along [0 1 1] and 1.8 along (0.94, 0.34, −0.04). The conductivity mass of grains side by side is their harmonic mean, 0.847 mₑ. The Fermi level lies 0.140 eV from the edge, inside the gap, where one parabolic band of free electrons would hold 1.13×10¹⁷ per cm³. The density-of-states mass is therefore (1.00×10¹⁷/1.13×10¹⁷)^(2/3) = 0.922 mₑ.

With four different tenths of the k-points left out of the fit, though never the two at the edges, the conductivity mass is 0.8477, 0.8481, 0.8451 and 0.8463. Its largest change, 0.0017 mₑ, is taken as the error from the sampling. BoltzTraP2's four fits and sums, for both carriers, took 8 s on 4 CPUs (AMD EPYC).

Hotter carriers reach further from the edge, where a band is no longer a parabola and other valleys begin:

| Carriers | T (K) | Lightest | Middle | Heaviest | Conductivity mass | Density-of-states mass |
| --- | --- | --- | --- | --- | --- | --- |
| holes | 300 | 0.974 | 7.59 | 24.4 | 2.50 | 3.87 |
| holes | 600 | 1.58 | 11.6 | over 30 | 4.08 | 4.01 |
| holes | 900 | 2.20 | 14.9 | over 30 | 5.65 | 3.70 |
| electrons | 300 | 0.649 | 0.698 | 1.76 | 0.847 | 0.922 |
| electrons | 600 | 0.639 | 0.743 | 1.84 | 0.868 | 0.937 |
| electrons | 900 | 0.646 | 0.850 | 2.06 | 0.934 | 0.960 |

### The undoped crystal

A band holds carriers as N = 2(m kT/2πħ²)^(3/2) levels at its edge would, with m the density-of-states mass above. Heat then excites nᵢ = √(N_c N_v) exp(−E_g/2kT) of each kind. The gap is 0.763 + 0.772 = 1.535 eV, with the correction from the dielectric-dependent hybrid of r²SCAN, and is kept at its value for atoms at rest. Hybrids differ in how much exact exchange they mix in, and so in the gap. In the calculation of this polymorph's optics, HSE06 widens it by 1.236 − 0.789 = 0.447 eV. That would multiply nᵢ at 300 K by exp((0.772 − 0.447) eV/2kT), which is about 540, and shows how uncertain nᵢ is.

| T (K) | N_c (per cm³) | N_v (per cm³) | E_g/2kT | nᵢ (per cm³) | Fermi level above the valence top (eV) |
| --- | --- | --- | --- | --- | --- |
| 300 | 2.22×10¹⁹ | 1.91×10²⁰ | 29.70 | 8.27×10⁶ | 0.796 |
| 600 | 6.44×10¹⁹ | 5.71×10²⁰ | 14.85 | 6.83×10¹³ | 0.824 |
| 900 | 1.23×10²⁰ | 9.28×10²⁰ | 9.90 | 1.69×10¹⁶ | 0.846 |

### The Hall effect

With one kind of carrier alone, a Hall measurement gives n/r in place of the carriers' density n. With one time between collisions, the factor r is 1 for a single parabolic band, and departs from it where bands are warped or where light and heavy carriers conduct together. The sums were taken on a mesh of 63×55×45. For each carrier, S is the sum of v²(−∂f/∂E) along an axis, in 1/mₑ, and A is that of the slopes times the band's curvature in the plane of two axes, in 1/mₑ². For a field along axis 3, r₃ = A₁₂/(S₁S₂), and likewise for the others. None is given where the carriers would have to move along an axis with a mass over 3, since they would hop. A time that changes with energy would raise r. The fit and these sums took 4 s on 16 CPUs (AMD EPYC).

For electrons, axes 1, 2 and 3 lie along (−0.28, 0.71, −0.65), [0 −1 −1] and (0.94, 0.34, −0.04).

| T (K) | Per cm³ | S₁ | S₂ | S₃ | A₂₃ | A₁₃ | A₁₂ | r₁ | r₂ | r₃ |
| --- | --- | --- | --- | --- | --- | --- | --- | --- | --- | --- |
| 300 | 10¹⁷ | 1.542 | 1.432 | 0.5691 | 0.8108 | 0.8548 | 2.205 | 0.99 | 0.97 | 1.00 |
| 300 | 10¹⁹ | 1.537 | 1.426 | 0.5714 | 0.8105 | 0.8539 | 2.189 | 0.99 | 0.97 | 1.00 |
| 300 | 10²⁰ | 1.530 | 1.411 | 0.5762 | 0.8087 | 0.8362 | 2.143 | 0.99 | 0.95 | 0.99 |
| 600 | 10¹⁷ | 1.521 | 1.388 | 0.5452 | 0.7486 | 0.7543 | 2.071 | 0.99 | 0.91 | 0.98 |
| 600 | 10¹⁹ | 1.520 | 1.386 | 0.5439 | 0.7452 | 0.7489 | 2.064 | 0.99 | 0.91 | 0.98 |
| 600 | 10²⁰ | 1.512 | 1.365 | 0.5267 | 0.7072 | 0.6902 | 2.000 | 0.98 | 0.87 | 0.98 |
| 900 | 10¹⁷ | 1.438 | 1.284 | 0.4892 | 0.6142 | 0.5717 | 1.781 | 0.98 | 0.82 | 0.98 |
| 900 | 10¹⁹ | 1.435 | 1.280 | 0.4872 | 0.6094 | 0.5649 | 1.771 | 0.98 | 0.81 | 0.98 |
| 900 | 10²⁰ | 1.409 | 1.246 | 0.4673 | 0.5624 | 0.5004 | 1.674 | 0.97 | 0.76 | 0.98 |

### Limits

A mass's error bar is its largest change when a tenth of the k-points is left out of the fit. That covers the sampling alone, and not the functional or the model. Along (−0.24, 0.90, 0.37) and (0.97, 0.26, 0.01) the holes' mass is over 3, so their motion that way would be by hopping, and band transport's values along it aren't to be believed. Spin–orbit coupling is left out of S7, though heavy elements make up much of a band edge in the run that relaxed the cell, so that side's mass is uncertain. No Boltzmann mobility is given. It would need the static permittivity and the elastic constants of this cell from DFT. Whether the crystal can be doped is a question for its defects.

## Thermoelectric transport in Na2Li3In2Cu3Ag2Sn4S2O12 (S7)

The bands are VASP's, in r²SCAN, with a Hubbard U where the polymorph has one.

The values are those of state S7, which stands for the polymorph. The bands, and any rates of scattering, are those of the calculation of the carriers.

### From the bands alone

The Seebeck coefficient S is the mean entropy that a carrier takes with it, over its charge. It depends on how the time between collisions changes with energy, and not on its size, so with few carriers, all of one kind, the bands nearly settle it. Rigid bands are filled to each doping. Two simple models show how much it hangs on the scattering: one time for all carriers, and a rate in proportion to the density of states, as sound waves give. σ/τ is the conductivity for each second of that one time. A mean S is tr(σS)/tr σ, in which each direction counts by its conductivity, so off-diagonal terms can put it outside the three entries shown. The second model's rate can turn the sign of S, which is that model's doing and no prediction. Where heat excites about as many carriers as the doping gives, electrons and holes cancel in S, which then hangs on the gap and on the ratio of their times.

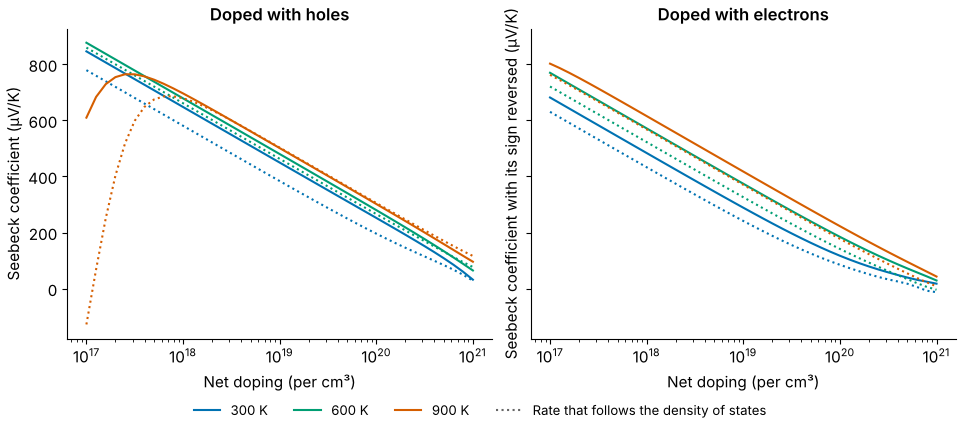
The Seebeck coefficient of Na2Li3In2Cu3Ag2Sn4S2O12 (S7) from its bands alone, for grains side by side. Solid lines give every carrier the same time between collisions, and dotted ones a rate of scattering in proportion to the density of states.

With holes, BoltzTraP2's sums give the following, with S in μV/K:

| T (K) | Net doping per cm³ | Fermi level into the band (eV) | S xx | S yy | S zz | Mean S | Mean S in the second model | σ/τ (S/(m s)) |
| --- | --- | --- | --- | --- | --- | --- | --- | --- |
| 300 | 10¹⁷ | −0.195 | +790 | +816 | +878 | +846 | +779 | 1.13×10¹⁵ |
| 300 | 3×10¹⁷ | −0.167 | +695 | +722 | +783 | +752 | +685 | 3.38×10¹⁵ |
| 300 | 10¹⁸ | −0.136 | +591 | +618 | +680 | +648 | +581 | 1.13×10¹⁶ |
| 300 | 3×10¹⁸ | −0.107 | +497 | +523 | +585 | +553 | +486 | 3.37×10¹⁶ |
| 300 | 10¹⁹ | −0.076 | +393 | +420 | +481 | +450 | +384 | 1.12×10¹⁷ |
| 300 | 3×10¹⁹ | −0.047 | +299 | +326 | +386 | +355 | +292 | 3.33×10¹⁷ |
| 300 | 10²⁰ | −0.014 | +198 | +225 | +282 | +252 | +196 | 1.08×10¹⁸ |
| 300 | 3×10²⁰ | +0.021 | +108 | +133 | +183 | +156 | +118 | 2.98×10¹⁸ |
| 300 | 10²¹ | +0.075 | −1 | +17 | +49 | +32 | +28 | 6.91×10¹⁸ |
| 600 | 10¹⁷ | −0.447 | +844 | +865 | +893 | +877 | +860 | 6.91×10¹⁴ |
| 600 | 3×10¹⁷ | −0.390 | +749 | +771 | +798 | +782 | +765 | 2.07×10¹⁵ |
| 600 | 10¹⁸ | −0.328 | +646 | +667 | +694 | +679 | +661 | 6.90×10¹⁵ |
| 600 | 3×10¹⁸ | −0.271 | +551 | +572 | +600 | +584 | +567 | 2.07×10¹⁶ |
| 600 | 10¹⁹ | −0.209 | +447 | +468 | +496 | +480 | +463 | 6.88×10¹⁶ |
| 600 | 3×10¹⁹ | −0.151 | +352 | +373 | +400 | +385 | +369 | 2.05×10¹⁷ |
| 600 | 10²⁰ | −0.087 | +248 | +269 | +295 | +280 | +266 | 6.65×10¹⁷ |
| 600 | 3×10²⁰ | −0.024 | +150 | +171 | +195 | +181 | +174 | 1.84×10¹⁸ |
| 600 | 10²¹ | +0.064 | +34 | +59 | +75 | +65 | +77 | 4.44×10¹⁸ |
| 900 | 10¹⁷ | −0.706 | −211 | +243 | +691 | +610 | −128 | 5.98×10¹⁴ |
| 900 | 3×10¹⁷ | −0.623 | +529 | +688 | +783 | +765 | +583 | 1.53×10¹⁵ |
| 900 | 10¹⁸ | −0.530 | +649 | +687 | +706 | +696 | +679 | 5.00×10¹⁵ |
| 900 | 3×10¹⁸ | −0.445 | +577 | +602 | +614 | +605 | +604 | 1.50×10¹⁶ |
| 900 | 10¹⁹ | −0.351 | +476 | +499 | +510 | +501 | +503 | 4.98×10¹⁶ |
| 900 | 3×10¹⁹ | −0.265 | +381 | +404 | +415 | +406 | +409 | 1.48×10¹⁷ |
| 900 | 10²⁰ | −0.169 | +277 | +300 | +310 | +302 | +305 | 4.83×10¹⁷ |
| 900 | 3×10²⁰ | −0.077 | +180 | +204 | +212 | +205 | +212 | 1.36×10¹⁸ |
| 900 | 10²¹ | +0.045 | +71 | +99 | +99 | +96 | +116 | 3.52×10¹⁸ |

With four different tenths of the k-points left out of the fit, the mean S at 300 K and 10¹⁹ holes per cm³ is +450.8, +450.7, +448.4 and +448.6.

With electrons, BoltzTraP2's sums give the following, with S in μV/K:

| T (K) | Net doping per cm³ | Fermi level into the band (eV) | S xx | S yy | S zz | Mean S | Mean S in the second model | σ/τ (S/(m s)) |
| --- | --- | --- | --- | --- | --- | --- | --- | --- |
| 300 | 10¹⁷ | −0.140 | −681 | −681 | −685 | −682 | −631 | 3.33×10¹⁵ |
| 300 | 3×10¹⁷ | −0.111 | −586 | −587 | −590 | −587 | −536 | 9.98×10¹⁵ |
| 300 | 10¹⁸ | −0.080 | −482 | −483 | −487 | −484 | −433 | 3.33×10¹⁶ |
| 300 | 3×10¹⁸ | −0.051 | −388 | −389 | −393 | −390 | −340 | 9.98×10¹⁶ |
| 300 | 10¹⁹ | −0.017 | −287 | −288 | −292 | −289 | −241 | 3.32×10¹⁷ |
| 300 | 3×10¹⁹ | +0.020 | −198 | −199 | −206 | −201 | −159 | 9.93×10¹⁷ |
| 300 | 10²⁰ | +0.077 | −111 | −113 | −125 | −117 | −85 | 3.30×10¹⁸ |
| 300 | 3×10²⁰ | +0.170 | −48 | −54 | −68 | −60 | −35 | 9.75×10¹⁸ |
| 300 | 10²¹ | +0.351 | −29 | +4 | −26 | −17 | +13 | 2.39×10¹⁹ |
| 600 | 10¹⁷ | −0.334 | −760 | −762 | −782 | −770 | −721 | 3.24×10¹⁵ |
| 600 | 3×10¹⁷ | −0.277 | −665 | −667 | −687 | −675 | −626 | 9.73×10¹⁵ |
| 600 | 10¹⁸ | −0.215 | −561 | −563 | −583 | −572 | −523 | 3.24×10¹⁶ |
| 600 | 3×10¹⁸ | −0.158 | −467 | −469 | −489 | −477 | −428 | 9.73×10¹⁶ |
| 600 | 10¹⁹ | −0.093 | −364 | −366 | −386 | −374 | −326 | 3.24×10¹⁷ |
| 600 | 3×10¹⁹ | −0.031 | −271 | −273 | −294 | −282 | −235 | 9.69×10¹⁷ |
| 600 | 10²⁰ | +0.050 | −173 | −174 | −197 | −185 | −141 | 3.20×10¹⁸ |
| 600 | 3×10²⁰ | +0.155 | −94 | −91 | −118 | −105 | −66 | 9.14×10¹⁸ |
| 600 | 10²¹ | +0.341 | −40 | 0 | −41 | −29 | +4 | 2.18×10¹⁹ |
| 900 | 10¹⁷ | −0.549 | −801 | −793 | −811 | −802 | −763 | 3.11×10¹⁵ |
| 900 | 3×10¹⁷ | −0.466 | −710 | −704 | −732 | −718 | −671 | 9.08×10¹⁵ |
| 900 | 10¹⁸ | −0.373 | −606 | −601 | −630 | −615 | −568 | 3.02×10¹⁶ |
| 900 | 3×10¹⁸ | −0.287 | −512 | −507 | −536 | −521 | −473 | 9.04×10¹⁶ |
| 900 | 10¹⁹ | −0.192 | −408 | −403 | −432 | −418 | −370 | 3.01×10¹⁷ |
| 900 | 3×10¹⁹ | −0.103 | −315 | −309 | −338 | −324 | −277 | 8.98×10¹⁷ |
| 900 | 10²⁰ | +0.005 | −214 | −207 | −237 | −223 | −177 | 2.93×10¹⁸ |
| 900 | 3×10²⁰ | +0.128 | −129 | −115 | −149 | −134 | −92 | 8.20×10¹⁸ |
| 900 | 10²¹ | +0.328 | −53 | −14 | −55 | −43 | −8 | 1.94×10¹⁹ |

With four different tenths of the k-points left out of the fit, the mean S at 300 K and 10¹⁹ electrons per cm³ is −288.7, −288.9, −288.4 and −288.4.

### Limits

The error bar on a Seebeck coefficient from the bands alone is its largest change when a tenth of the k-points is left out of the fit. That covers the sampling alone, and not the functional or the model. Along (−0.24, 0.90, 0.37) and (0.97, 0.26, 0.01) the holes' mass is over 3, so their motion that way would be by hopping, and band transport's values along it aren't to be believed. Spin–orbit coupling is left out of S7, though heavy elements make up much of a band edge in the run that relaxed the cell, so that side's mass is uncertain. No power factor is given. It would need the static permittivity and the elastic constants of this cell from DFT. The bands are taken as rigid, and as they are at 0 K. Whether the crystal can be doped so far, or survives these temperatures, isn't decided here.
